# Simulated properties of Zr5Se4Xe12N24Cl12, polymorph S2

The nominal charges in Zr5Se4Xe12N24Cl12 are Zr +4, Se +4, Xe +4, N -3 and Cl -1. A structure search gave the polymorphs and their orderings their names. “The learned potential” is the interatomic potential of that search. Our DFT code, like VASP, is a plane-wave DFT code. These logs supplement a report on the compound, whose other calculations supply the inputs that aren't derived here.

S2, an ordered state, as relaxed in r²SCAN+rVV10 with no U, in fractional coordinates:
P1; a 10.473, b 13.197, c 13.482, α 77.0, β 85.6, γ 86.0
Zr 0.329 0.656 0.760
Zr 0.075 0.886 0.732
Zr 0.726 0.014 0.753
Zr 0.476 0.248 0.727
Zr 0.400 0.952 0.743
Se 0.596 0.878 0.858
Se 0.558 0.087 0.621
Se 0.203 0.025 0.629
Se 0.243 0.817 0.865
Xe 0.470 0.092 0.107
Xe 0.768 0.862 0.126
Xe 0.124 0.974 0.094
Xe 0.070 0.631 0.122
Xe 0.416 0.419 0.112
Xe 0.958 0.742 0.396
Xe 0.287 0.519 0.382
Xe 0.984 0.072 0.368
Xe 0.042 0.258 0.856
Xe 0.320 0.864 0.377
Xe 0.340 0.192 0.372
Xe 0.429 0.737 0.122
N 0.876 0.676 0.890
N 0.639 0.324 0.353
N 0.764 0.662 0.673
N 0.978 0.445 0.614
N 0.765 0.484 0.155
N 0.938 0.444 0.370
N 0.763 0.445 0.855
N 0.865 0.160 0.635
N 0.620 0.664 0.373
N 0.057 0.342 0.108
N 0.660 0.928 0.434
N 0.814 0.167 0.092
N 0.781 0.209 0.151
N 0.639 0.580 0.380
N 0.116 0.270 0.134
N 0.651 0.982 0.360
N 0.723 0.395 0.926
N 0.986 0.374 0.351
N 0.726 0.556 0.106
N 0.925 0.216 0.584
N 0.701 0.268 0.403
N 0.721 0.631 0.614
N 0.041 0.508 0.615
N 0.935 0.738 0.845
Cl 0.455 0.814 0.643
Cl 0.350 0.090 0.844
Cl 0.503 0.615 0.863
Cl 0.388 0.568 0.629
Cl 0.421 0.335 0.859
Cl 0.629 0.356 0.627
Cl 0.178 0.546 0.861
Cl 0.674 0.157 0.842
Cl 0.862 0.914 0.639
Cl 0.132 0.745 0.643
Cl 0.301 0.294 0.625
Cl 0.937 0.984 0.848
Zr has 2 to 5 Cl at 2.34–2.74 Å (uncounted ones from 2.65, among them N); N–N contacts of 1.10 Å.
By those neighbours, the Zr polyhedra share corners and edges with one another and form chains; no two Se share an anion; no two Xe share an anion. All the bonds between cations and anions together form isolated groups and chains.

A calculation below may use another cell or other axes, or relax the structure again.

## Charges and bonding of Zr5Se4Xe12N24Cl12 in polymorph S2

It is one ordered structure, in space group P1.

Bader's analysis divides space at the surfaces across which the electron density has no gradient, so that each nucleus has a basin. The basins were found in the density of all electrons, rebuilt from the projector-augmented waves, with the weights of Yu and Trinkle in critic2. The smooth valence density was then added up in them, since a grid can't resolve the cusps at the nuclei.

The cell has 57 atoms, and these vectors in Å, which fix the axes x, y and z and all fractional coordinates: a₁ = (10.4733, -0.0059, 0.0244); a₂ = (0.9272, 13.1639, -0.0301); a₃ = (1.0006, 2.9920, 13.1074). The density is that of r²SCAN+rVV10 in VASP at 600 eV, on a 2×2×2 mesh of k-points, and is tabulated on a grid of 150×192×200 points.

```
       N       E                     dE             d eps       ncg     rms          rms(c)
DAV:   1    -0.784942803739E+03   -0.78494E+03   -0.12534E+01  4496   0.129E+01    0.387E+00
DAV:   2    -0.784677660684E+03    0.26514E+00   -0.75637E-01  5112   0.291E+00    0.237E+00
DAV:   3    -0.784673289587E+03    0.43711E-02   -0.17965E-01  5504   0.112E+00    0.122E+00
DAV:   4    -0.784672248756E+03    0.10408E-02   -0.35031E-02  5880   0.526E-01    0.294E-01
DAV:   5    -0.784671891025E+03    0.35773E-03   -0.86411E-03  5144   0.214E-01    0.138E-01
DAV:   6    -0.784671613193E+03    0.27783E-03   -0.12981E-03  5280   0.962E-02    0.806E-02
DAV:   7    -0.784671261709E+03    0.35148E-03   -0.41269E-04  5016   0.744E-02    0.187E-02
DAV:   8    -0.784671207493E+03    0.54216E-04   -0.33280E-04  4600   0.386E-02    0.212E-02
DAV:   9    -0.784671180146E+03    0.27347E-04   -0.84088E-05  4176   0.282E-02    0.982E-03
DAV:  10    -0.784671146760E+03    0.33387E-04   -0.40150E-05  3424   0.322E-02    0.641E-03
DAV:  11    -0.784671150335E+03   -0.35757E-05   -0.77143E-05  3448   0.188E-02
   1 F= -.78467115E+03 E0= -.78467115E+03  d E =-.498169E-48
```

This is critic2's table, with the atoms in order of atomic number. Volumes are in bohr³, each of 0.14818 Å³. The last column has the valence electrons in each basin, and the columns cp, ncp and mult, which label the sites, aren't used. Nor are Pop and Lap, the sums of the whole density and its Laplacian, which the cusps spoil.

```
* Integrated atomic properties
# Integrable properties 1 to 4
# Id   cp   ncp   Name  Z   mult     Volume            Pop             Lap          electrons
  1    1    1      N    7   --   1.39747890E+02  6.87343807E+00 -1.02796067E-02  4.87728586E+00
  2    2    2      N    7   --   1.46009568E+02  6.99311777E+00  4.58013126E-02  4.98139865E+00
  3    3    3      N    7   --   1.35724840E+02  6.97973390E+00  5.55701078E-02  5.00116453E+00
  4    4    4      N    7   --   1.45901251E+02  6.99899807E+00 -8.21835848E-02  5.01255230E+00
  5    5    5      N    7   --   1.47772682E+02  7.08971073E+00 -5.54227017E-02  5.03260253E+00
  6    6    6      N    7   --   1.46405233E+02  7.03323331E+00 -4.13185941E-01  5.01867941E+00
  7    7    7      N    7   --   1.49065307E+02  6.98742330E+00 -8.37132833E-02  5.00811986E+00
  8    8    8      N    7   --   1.05570968E+02  7.19173673E+00 -8.75078627E-03  5.17253121E+00
  9    9    9      N    7   --   1.48808644E+02  7.01305815E+00 -6.62559665E-02  5.02443570E+00
  10   10   10     N    7   --   1.52250383E+02  7.01213033E+00 -8.01501699E-01  5.04605032E+00
  11   11   11     N    7   --   1.40891843E+02  7.07986470E+00 -1.54339445E-01  5.01909085E+00
  12   12   12     N    7   --   1.43495158E+02  7.04904341E+00 -2.14105419E-01  5.04304439E+00
  13   13   13     N    7   --   1.51810286E+02  6.98926738E+00  6.63907380E-02  4.97257597E+00
  14   14   14     N    7   --   1.55091933E+02  7.01436504E+00  4.08193360E-02  4.98899108E+00
  15   15   15     N    7   --   1.46757020E+02  6.97236944E+00 -7.85864737E-01  4.97116800E+00
  16   16   16     N    7   --   1.50128177E+02  6.97962587E+00  1.75476122E-01  5.00241366E+00
  17   17   17     N    7   --   1.42251958E+02  6.99163069E+00  2.58872232E-01  5.00443450E+00
  18   18   18     N    7   --   1.48501888E+02  7.04416621E+00  3.93938639E-01  4.99119532E+00
  19   19   19     N    7   --   1.46510176E+02  6.99974696E+00 -4.60549639E-01  4.97831450E+00
  20   20   20     N    7   --   1.34415944E+02  6.83165205E+00 -1.07501821E-01  4.84810271E+00
  21   21   21     N    7   --   1.39411297E+02  7.02095853E+00 -1.84994706E-02  5.03477676E+00
  22   22   22     N    7   --   1.42752076E+02  7.06813003E+00 -1.57692026E-01  5.01105916E+00
  23   23   23     N    7   --   1.39742254E+02  7.00551491E+00  4.67905506E-01  5.00105399E+00
  24   24   24     N    7   --   1.05459220E+02  7.13200068E+00  2.32367658E-01  5.14058872E+00
  25   25   25     Cl   17  --   2.08970296E+02  1.74564786E+01  5.80363448E-01  7.67393780E+00
  26   26   26     Cl   17  --   2.04088105E+02  1.72313082E+01  6.49299817E-01  7.68155045E+00
  27   27   27     Cl   17  --   2.34521455E+02  1.73139392E+01  2.69586230E-01  7.57903327E+00
  28   28   28     Cl   17  --   2.39461476E+02  1.82430472E+01 -1.29972065E+00  7.57081400E+00
  29   29   29     Cl   17  --   2.35793761E+02  1.76516297E+01 -5.32081216E-01  7.57721688E+00
  30   30   30     Cl   17  --   2.57833457E+02  1.70176923E+01  2.45099337E-01  7.58214201E+00
  31   31   31     Cl   17  --   2.55826126E+02  1.79109875E+01  3.16043288E-01  7.59367236E+00
  32   32   32     Cl   17  --   2.14717692E+02  1.76188509E+01 -4.04633883E-01  7.64754837E+00
  33   33   33     Cl   17  --   2.14195223E+02  1.72804017E+01 -7.28428033E-02  7.66112899E+00
  34   34   34     Cl   17  --   2.09736189E+02  1.76210039E+01 -2.29334277E-01  7.64525903E+00
  35   35   35     Cl   17  --   2.43389219E+02  1.75312617E+01 -4.00930593E-01  7.58418434E+00
  36   36   36     Cl   17  --   2.14408646E+02  1.72883670E+01 -2.33461493E-01  7.66793240E+00
  37   37   37     Se   34  --   2.66090164E+02  3.32504205E+01 -1.25041258E-01  6.84159764E+00
  38   38   38     Se   34  --   2.45238895E+02  3.38378471E+01  2.70849201E-03  6.97251198E+00
  39   39   39     Se   34  --   2.64343562E+02  3.34711959E+01  2.18818384E-02  6.85118712E+00
  40   40   40     Se   34  --   2.38557920E+02  3.43826012E+01 -8.28328335E-01  6.97434815E+00
  41   41   41     Zr   40  --   8.48421829E+01  3.86854998E+01  4.93920744E-01  9.66850001E+00
  42   42   42     Zr   40  --   8.96195930E+01  3.63281500E+01  4.79188533E-02  9.85672435E+00
  43   43   43     Zr   40  --   8.95544517E+01  3.65442998E+01  7.26608772E-02  9.85659471E+00
  44   44   44     Zr   40  --   8.49281804E+01  3.60422023E+01  6.76026730E-02  9.66818478E+00
  45   45   45     Zr   40  --   8.84686634E+01  3.64208024E+01 -4.26164551E-02  9.85047740E+00
  46   46   46     Xe   54  --   3.86996639E+02  5.15967494E+01  4.06700604E-01  7.98558099E+00
  47   47   47     Xe   54  --   3.91948676E+02  5.20426793E+01  1.13534130E-01  7.98886265E+00
  48   48   48     Xe   54  --   3.82668653E+02  5.23945939E+01  1.13698103E+00  7.98917250E+00
  49   49   49     Xe   54  --   3.81415412E+02  5.17249346E+01 -5.45197636E-01  7.98601277E+00
  50   50   50     Xe   54  --   3.82334259E+02  5.12791269E+01  1.05699780E-01  7.98171571E+00
  51   51   51     Xe   54  --   3.91466599E+02  5.20295464E+01  8.26293670E-01  7.98251121E+00
  52   52   52     Xe   54  --   3.89798192E+02  5.30886814E+01  3.02693834E-01  7.98397058E+00
  53   53   53     Xe   54  --   3.83537889E+02  5.17094801E+01 -3.94095786E-01  7.97986712E+00
  54   54   54     Xe   54  --   3.80449672E+02  5.17761203E+01  5.09866316E-01  7.97276273E+00
  55   55   55     Xe   54  --   3.87038604E+02  5.31066874E+01  1.55290875E+00  7.98873476E+00
  56   56   56     Xe   54  --   3.83689132E+02  5.39721502E+01 -1.21973506E+00  7.98469546E+00
  57   57   57     Xe   54  --   3.69665279E+02  5.15896444E+01  2.88960208E-01  7.98993884E+00
------------------------------------------------------------------------------------------------
  Sum                            1.22000703E+04  1.32378930E+03  1.78698167E-11  3.84000001E+02
```

critic2 took 18.8 s, reading the grids included, with 16 threads (AMD EPYC).

The basins hold 384.000 of the cell's 384 valence electrons, and fill 1807.86 of its 1807.86 Å³. An atom's charge is the valence count that the calculation gives it, less the electrons N in its basin. Its radius is that of a sphere of the basin's volume.

| Site | Atoms | Fractional position | Valence | N | Charge (e) | Volume (Å³) | Radius (Å) |
| --- | --- | --- | --- | --- | --- | --- | --- |
| Zr1 | 1 | 0.329 0.656 0.760 | 12 | 9.668 | +2.332 | 12.57 | 1.44 |
| Zr2 | 1 | 0.075 0.886 0.732 | 12 | 9.857 | +2.143 | 13.28 | 1.47 |
| Zr3 | 1 | 0.726 0.014 0.753 | 12 | 9.857 | +2.143 | 13.27 | 1.47 |
| Zr4 | 1 | 0.476 0.248 0.727 | 12 | 9.668 | +2.332 | 12.59 | 1.44 |
| Zr5 | 1 | 0.400 0.952 0.743 | 12 | 9.851 | +2.149 | 13.11 | 1.46 |
| Se1 | 1 | 0.596 0.878 0.858 | 6 | 6.842 | -0.842 | 39.43 | 2.11 |
| Se2 | 1 | 0.558 0.087 0.621 | 6 | 6.973 | -0.973 | 36.34 | 2.05 |
| Se3 | 1 | 0.203 0.025 0.629 | 6 | 6.851 | -0.851 | 39.17 | 2.11 |
| Se4 | 1 | 0.242 0.817 0.865 | 6 | 6.974 | -0.974 | 35.35 | 2.04 |
| Xe1 | 1 | 0.470 0.092 0.107 | 8 | 7.986 | +0.014 | 57.35 | 2.39 |
| Xe2 | 1 | 0.768 0.862 0.126 | 8 | 7.989 | +0.011 | 58.08 | 2.40 |
| Xe3 | 1 | 0.124 0.974 0.094 | 8 | 7.989 | +0.011 | 56.71 | 2.38 |
| Xe4 | 1 | 0.070 0.631 0.122 | 8 | 7.986 | +0.014 | 56.52 | 2.38 |
| Xe5 | 1 | 0.416 0.419 0.112 | 8 | 7.982 | +0.018 | 56.66 | 2.38 |
| Xe6 | 1 | 0.958 0.742 0.396 | 8 | 7.982 | +0.018 | 58.01 | 2.40 |
| Xe7 | 1 | 0.287 0.519 0.382 | 8 | 7.984 | +0.016 | 57.76 | 2.40 |
| Xe8 | 1 | 0.984 0.072 0.368 | 8 | 7.980 | +0.020 | 56.83 | 2.39 |
| Xe9 | 1 | 0.042 0.258 0.856 | 8 | 7.973 | +0.027 | 56.38 | 2.38 |
| Xe10 | 1 | 0.320 0.864 0.377 | 8 | 7.989 | +0.011 | 57.35 | 2.39 |
| Xe11 | 1 | 0.340 0.192 0.372 | 8 | 7.985 | +0.015 | 56.86 | 2.39 |
| Xe12 | 1 | 0.429 0.737 0.122 | 8 | 7.990 | +0.010 | 54.78 | 2.36 |
| N1 | 1 | 0.876 0.676 0.890 | 5 | 4.877 | +0.123 | 20.71 | 1.70 |
| N2 | 1 | 0.639 0.324 0.353 | 5 | 4.981 | +0.019 | 21.64 | 1.73 |
| N3 | 1 | 0.764 0.662 0.673 | 5 | 5.001 | -0.001 | 20.11 | 1.69 |
| N4 | 1 | 0.978 0.445 0.615 | 5 | 5.013 | -0.013 | 21.62 | 1.73 |
| N5 | 1 | 0.765 0.484 0.155 | 5 | 5.033 | -0.033 | 21.90 | 1.74 |
| N6 | 1 | 0.938 0.444 0.370 | 5 | 5.019 | -0.019 | 21.69 | 1.73 |
| N7 | 1 | 0.763 0.445 0.855 | 5 | 5.008 | -0.008 | 22.09 | 1.74 |
| N8 | 1 | 0.865 0.160 0.635 | 5 | 5.173 | -0.173 | 15.64 | 1.55 |
| N9 | 1 | 0.620 0.664 0.373 | 5 | 5.024 | -0.024 | 22.05 | 1.74 |
| N10 | 1 | 0.057 0.342 0.108 | 5 | 5.046 | -0.046 | 22.56 | 1.75 |
| N11 | 1 | 0.660 0.928 0.434 | 5 | 5.019 | -0.019 | 20.88 | 1.71 |
| N12 | 1 | 0.814 0.167 0.092 | 5 | 5.043 | -0.043 | 21.26 | 1.72 |
| N13 | 1 | 0.781 0.209 0.151 | 5 | 4.973 | +0.027 | 22.50 | 1.75 |
| N14 | 1 | 0.639 0.580 0.380 | 5 | 4.989 | +0.011 | 22.98 | 1.76 |
| N15 | 1 | 0.116 0.270 0.134 | 5 | 4.971 | +0.029 | 21.75 | 1.73 |
| N16 | 1 | 0.651 0.982 0.360 | 5 | 5.002 | -0.002 | 22.25 | 1.74 |
| N17 | 1 | 0.723 0.395 0.926 | 5 | 5.004 | -0.004 | 21.08 | 1.71 |
| N18 | 1 | 0.986 0.374 0.351 | 5 | 4.991 | +0.009 | 22.01 | 1.74 |
| N19 | 1 | 0.726 0.556 0.106 | 5 | 4.978 | +0.022 | 21.71 | 1.73 |
| N20 | 1 | 0.925 0.216 0.584 | 5 | 4.848 | +0.152 | 19.92 | 1.68 |
| N21 | 1 | 0.701 0.268 0.403 | 5 | 5.035 | -0.035 | 20.66 | 1.70 |
| N22 | 1 | 0.721 0.631 0.614 | 5 | 5.011 | -0.011 | 21.15 | 1.72 |
| N23 | 1 | 0.041 0.508 0.615 | 5 | 5.001 | -0.001 | 20.71 | 1.70 |
| N24 | 1 | 0.935 0.738 0.845 | 5 | 5.141 | -0.141 | 15.63 | 1.55 |
| Cl1 | 1 | 0.455 0.814 0.643 | 7 | 7.674 | -0.674 | 30.97 | 1.95 |
| Cl2 | 1 | 0.350 0.090 0.844 | 7 | 7.682 | -0.682 | 30.24 | 1.93 |
| Cl3 | 1 | 0.503 0.615 0.863 | 7 | 7.579 | -0.579 | 34.75 | 2.02 |
| Cl4 | 1 | 0.388 0.568 0.629 | 7 | 7.571 | -0.571 | 35.48 | 2.04 |
| Cl5 | 1 | 0.421 0.335 0.859 | 7 | 7.577 | -0.577 | 34.94 | 2.03 |
| Cl6 | 1 | 0.629 0.356 0.627 | 7 | 7.582 | -0.582 | 38.21 | 2.09 |
| Cl7 | 1 | 0.178 0.546 0.861 | 7 | 7.594 | -0.594 | 37.91 | 2.08 |
| Cl8 | 1 | 0.674 0.157 0.842 | 7 | 7.647 | -0.647 | 31.82 | 1.97 |
| Cl9 | 1 | 0.862 0.914 0.639 | 7 | 7.661 | -0.661 | 31.74 | 1.96 |
| Cl10 | 1 | 0.132 0.745 0.643 | 7 | 7.645 | -0.645 | 31.08 | 1.95 |
| Cl11 | 1 | 0.301 0.294 0.625 | 7 | 7.584 | -0.584 | 36.07 | 2.05 |
| Cl12 | 1 | 0.938 0.984 0.848 | 7 | 7.668 | -0.668 | 31.77 | 1.96 |

For an error bar the charges were found again in r²SCAN with lighter settings: 500 eV, a 1×1×1 mesh, a grid of 128×160×160 points and no rVV10.

```
* Integrated atomic properties
# Integrable properties 1 to 4
# Id   cp   ncp   Name  Z   mult     Volume            Pop             Lap          electrons
  1    1    1      N    7   --   1.38645222E+02  6.79857145E+00  3.30512132E-02  4.79805527E+00
  2    2    2      N    7   --   1.45842478E+02  6.94803431E+00  1.64689133E-01  4.96340861E+00
  3    3    3      N    7   --   1.35404392E+02  6.95692499E+00 -3.02289556E-01  4.97838592E+00
  4    4    4      N    7   --   1.46537815E+02  7.03746821E+00 -6.80611007E-02  5.05804204E+00
  5    5    5      N    7   --   1.47458830E+02  7.00719320E+00 -3.02520001E-02  5.00544013E+00
  6    6    6      N    7   --   1.46884780E+02  7.14891534E+00  1.07170396E+00  5.04812857E+00
  7    7    7      N    7   --   1.48735475E+02  6.97539792E+00 -2.69004541E-02  4.96591248E+00
  8    8    8      N    7   --   1.05128785E+02  7.08806956E+00  8.82580292E-02  5.13346935E+00
  9    9    9      N    7   --   1.48730571E+02  7.00404880E+00  9.75970245E-02  5.01753689E+00
  10   10   10     N    7   --   1.52413596E+02  7.04066064E+00  1.70853967E+00  5.05911256E+00
  11   11   11     N    7   --   1.40627454E+02  6.92397609E+00  6.32301200E-02  4.99560295E+00
  12   12   12     N    7   --   1.41834309E+02  6.89310097E+00 -3.96946399E-02  4.92591170E+00
  13   13   13     N    7   --   1.53593722E+02  7.07892139E+00  2.79195777E-02  5.08898637E+00
  14   14   14     N    7   --   1.55206011E+02  7.00273896E+00 -8.41986721E-01  4.99519259E+00
  15   15   15     N    7   --   1.46852166E+02  6.93251551E+00  4.83000861E+00  4.95702329E+00
  16   16   16     N    7   --   1.50479684E+02  6.99873212E+00  8.87549357E-02  5.02482455E+00
  17   17   17     N    7   --   1.42686605E+02  7.03766356E+00 -4.74350195E-01  5.04650787E+00
  18   18   18     N    7   --   1.48252754E+02  7.01805376E+00  1.79472185E-01  4.96107675E+00
  19   19   19     N    7   --   1.47147519E+02  7.21976539E+00  4.12417979E-02  5.00529839E+00
  20   20   20     N    7   --   1.35152878E+02  6.82739940E+00  4.42465201E-01  4.88841538E+00
  21   21   21     N    7   --   1.39797424E+02  7.02439101E+00 -1.73066453E-01  5.05257144E+00
  22   22   22     N    7   --   1.43074603E+02  7.03333871E+00 -7.57297155E-03  5.03380667E+00
  23   23   23     N    7   --   1.38961629E+02  6.90923315E+00 -6.06415297E-01  4.95464268E+00
  24   24   24     N    7   --   1.06855197E+02  7.27393519E+00 -2.91966806E-01  5.22095933E+00
  25   25   25     Cl   17  --   2.08825126E+02  1.87516017E+01 -4.26693629E-02  7.67400850E+00
  26   26   26     Cl   17  --   2.03985185E+02  1.75693513E+01  1.26614714E+00  7.68144023E+00
  27   27   27     Cl   17  --   2.34526080E+02  1.69329027E+01  1.20262768E-01  7.57977623E+00
  28   28   28     Cl   17  --   2.39333904E+02  1.73060197E+01 -2.06945305E-01  7.57143586E+00
  29   29   29     Cl   17  --   2.35616065E+02  1.70328991E+01 -2.40128373E+00  7.57758121E+00
  30   30   30     Cl   17  --   2.57823510E+02  1.70264881E+01  1.11981562E-01  7.58296600E+00
  31   31   31     Cl   17  --   2.55772977E+02  1.71852919E+01 -1.52859228E-01  7.59420871E+00
  32   32   32     Cl   17  --   2.14745145E+02  1.82373098E+01  1.16505203E-01  7.64769554E+00
  33   33   33     Cl   17  --   2.14189330E+02  1.75540827E+01 -1.99450328E-01  7.66156822E+00
  34   34   34     Cl   17  --   2.09752971E+02  1.96767498E+01  1.20421264E+00  7.64543765E+00
  35   35   35     Cl   17  --   2.43325219E+02  1.75253617E+01  9.69620427E-01  7.58460428E+00
  36   36   36     Cl   17  --   2.14347497E+02  1.75551409E+01 -4.93991094E-01  7.66790579E+00
  37   37   37     Se   34  --   2.65890663E+02  3.32447905E+01  5.42395246E-01  6.84055807E+00
  38   38   38     Se   34  --   2.44876728E+02  3.34444475E+01  3.14177477E-01  6.96893230E+00
  39   39   39     Se   34  --   2.64155796E+02  3.40401075E+01  3.93665534E-01  6.85010575E+00
  40   40   40     Se   34  --   2.38105581E+02  3.37965401E+01  4.89792827E-02  6.97050340E+00
  41   41   41     Zr   40  --   8.50843517E+01  3.63405544E+01 -1.79785780E-01  9.66940883E+00
  42   42   42     Zr   40  --   9.01511728E+01  3.65632535E+01 -3.28363083E-01  9.85954101E+00
  43   43   43     Zr   40  --   9.00546843E+01  3.62248264E+01 -3.72609220E-02  9.85947396E+00
  44   44   44     Zr   40  --   8.51875929E+01  3.67261519E+01  2.04092165E-01  9.66911464E+00
  45   45   45     Zr   40  --   8.89981365E+01  3.73009790E+01 -5.32323367E-01  9.85362907E+00
  46   46   46     Xe   54  --   3.86805479E+02  5.52027510E+01 -1.17246316E+00  7.98568683E+00
  47   47   47     Xe   54  --   3.91780427E+02  5.29611290E+01  4.74221653E-01  7.98811182E+00
  48   48   48     Xe   54  --   3.82543152E+02  7.77739406E+01 -5.79319061E+00  7.98863974E+00
  49   49   49     Xe   54  --   3.81331357E+02  5.31739350E+01  3.38047546E+00  7.98557784E+00
  50   50   50     Xe   54  --   3.82100050E+02  5.86977678E+01  7.53915671E-01  7.98227266E+00
  51   51   51     Xe   54  --   3.91307011E+02  5.06291479E+01 -1.30752311E+00  7.98208641E+00
  52   52   52     Xe   54  --   3.89653176E+02  5.61004312E+01 -2.18121624E+00  7.98411389E+00
  53   53   53     Xe   54  --   3.83452886E+02  5.27321997E+01  4.38179105E-01  7.97972863E+00
  54   54   54     Xe   54  --   3.80333057E+02  5.23614916E+01 -2.68534536E+00  7.97328092E+00
  55   55   55     Xe   54  --   3.86823903E+02  5.31973804E+01  8.43732790E-01  7.98817333E+00
  56   56   56     Xe   54  --   3.83398090E+02  4.98075326E+01  1.45372214E-01  7.98467995E+00
  57   57   57     Xe   54  --   3.69490055E+02  5.24629724E+01  4.12359067E-01  7.98944277E+00
------------------------------------------------------------------------------------------------
  Sum                            1.22000703E+04  1.36331458E+03  2.35866882E-12  3.84000002E+02
```

critic2 took 15.8 s, reading the grids included, with 16 threads (AMD EPYC).

Then they were found with those settings in the hybrid HSE06.

```
       N       E                     dE             d eps       ncg     rms          rms(c)
DAV:   1    -0.391503085468E+03   -0.39150E+03   -0.13156E+01   560   0.985E+00    0.745E+00
DAV:   2    -0.391593595435E+03   -0.90510E-01   -0.30566E-01   576   0.162E+00    0.607E+00
DAV:   3    -0.391594772146E+03   -0.11767E-02   -0.36680E-02   624   0.552E-01    0.466E+00
DAV:   4    -0.391598005339E+03   -0.32332E-02   -0.15104E-02   592   0.283E-01    0.352E+00
DAV:   5    -0.391601583886E+03   -0.35785E-02   -0.48420E-03   496   0.176E-01    0.264E+00
DAV:   6    -0.391604744142E+03   -0.31603E-02   -0.25458E-03   368   0.135E-01    0.198E+00
DAV:   7    -0.391607460212E+03   -0.27161E-02   -0.17542E-03   336   0.117E-01    0.148E+00
DAV:   8    -0.391609044388E+03   -0.15842E-02   -0.11164E-03   336   0.120E-01    0.111E+00
DAV:   9    -0.391610145383E+03   -0.11010E-02   -0.84069E-04   288   0.986E-02    0.835E-01
DAV:  10    -0.391610867853E+03   -0.72247E-03   -0.54246E-04   288   0.922E-02    0.627E-01
DAV:  11    -0.391611328576E+03   -0.46072E-03   -0.35992E-04   288   0.716E-02    0.471E-01
DAV:  12    -0.391611593364E+03   -0.26479E-03   -0.20497E-04   272   0.616E-02    0.353E-01
DAV:  13    -0.391611760493E+03   -0.16713E-03   -0.13475E-04   272   0.489E-02    0.263E-01
DAV:  14    -0.391611874554E+03   -0.11406E-03   -0.10716E-04   272   0.441E-02
   1 F= -.39161187E+03 E0= -.39161187E+03  d E =-.422071E-11
```

```
* Integrated atomic properties
# Integrable properties 1 to 4
# Id   cp   ncp   Name  Z   mult     Volume            Pop             Lap          electrons
  1    1    1      N    7   --   1.38817593E+02  6.79846988E+00  2.69796632E-02  4.79828493E+00
  2    2    2      N    7   --   1.46211631E+02  6.94886190E+00  1.54697576E-01  4.96428719E+00
  3    3    3      N    7   --   1.35614106E+02  6.95949074E+00 -3.11539427E-01  4.98085241E+00
  4    4    4      N    7   --   1.46754119E+02  7.03677129E+00 -8.51556676E-02  5.05739767E+00
  5    5    5      N    7   --   1.47629206E+02  7.00652236E+00  1.50381734E-02  5.00503577E+00
  6    6    6      N    7   --   1.47140538E+02  7.14685466E+00  1.06712377E+00  5.04652889E+00
  7    7    7      N    7   --   1.49078392E+02  6.97864598E+00 -3.93412720E-02  4.96892238E+00
  8    8    8      N    7   --   1.05212625E+02  7.08737332E+00  8.22868144E-02  5.13304613E+00
  9    9    9      N    7   --   1.49223527E+02  7.00492417E+00  8.97515583E-02  5.01861936E+00
  10   10   10     N    7   --   1.52752945E+02  7.03899310E+00  1.86325715E+00  5.05775787E+00
  11   11   11     N    7   --   1.41052827E+02  6.92574573E+00  1.20104220E-01  4.99782010E+00
  12   12   12     N    7   --   1.42436033E+02  6.90294553E+00 -1.06852717E-01  4.93623258E+00
  13   13   13     N    7   --   1.53789754E+02  7.06919390E+00  4.57471564E-02  5.07959876E+00
  14   14   14     N    7   --   1.55558913E+02  7.00214791E+00 -8.34696941E-01  4.99468761E+00
  15   15   15     N    7   --   1.47473011E+02  6.93446561E+00  4.35041500E+00  4.95933628E+00
  16   16   16     N    7   --   1.50992148E+02  6.99739928E+00  1.79309584E-01  5.02402065E+00
  17   17   17     N    7   --   1.42843911E+02  7.03485399E+00 -5.10509543E-01  5.04343793E+00
  18   18   18     N    7   --   1.48715000E+02  7.02045629E+00  1.90377319E-01  4.96398761E+00
  19   19   19     N    7   --   1.47562299E+02  7.22055642E+00  1.84564821E-01  5.00646218E+00
  20   20   20     N    7   --   1.35314841E+02  6.82436010E+00  4.05875661E-01  4.88578585E+00
  21   21   21     N    7   --   1.39985921E+02  7.02345390E+00 -1.68724974E-01  5.05180940E+00
  22   22   22     N    7   --   1.43178330E+02  7.03095085E+00 -8.59394785E-03  5.03122457E+00
  23   23   23     N    7   --   1.39303313E+02  6.91014321E+00 -6.03238482E-01  4.95559883E+00
  24   24   24     N    7   --   1.06915809E+02  7.27056603E+00 -3.04579143E-01  5.21787567E+00
  25   25   25     Cl   17  --   2.08585659E+02  1.87593325E+01 -3.85860186E-02  7.68107333E+00
  26   26   26     Cl   17  --   2.03912272E+02  1.75769695E+01  1.32693788E+00  7.68856256E+00
  27   27   27     Cl   17  --   2.34637935E+02  1.69457264E+01  1.17744903E-01  7.59137851E+00
  28   28   28     Cl   17  --   2.39482275E+02  1.73189398E+01 -2.51105796E-01  7.58307442E+00
  29   29   29     Cl   17  --   2.35857693E+02  1.70455908E+01 -2.34271630E+00  7.58897408E+00
  30   30   30     Cl   17  --   2.57845719E+02  1.70389387E+01  1.39376730E-01  7.59415273E+00
  31   31   31     Cl   17  --   2.56005647E+02  1.71973004E+01 -1.51037747E-01  7.60522297E+00
  32   32   32     Cl   17  --   2.14681453E+02  1.82449392E+01  8.61830285E-02  7.65494904E+00
  33   33   33     Cl   17  --   2.14030220E+02  1.75606960E+01 -1.64545821E-01  7.66848773E+00
  34   34   34     Cl   17  --   2.09702494E+02  1.96843774E+01  1.12739013E+00  7.65285007E+00
  35   35   35     Cl   17  --   2.43585496E+02  1.75379171E+01  9.89208846E-01  7.59614415E+00
  36   36   36     Cl   17  --   2.14299107E+02  1.75615390E+01 -5.06318140E-01  7.67464592E+00
  37   37   37     Se   34  --   2.66246100E+02  3.32580582E+01  5.27631060E-01  6.85350852E+00
  38   38   38     Se   34  --   2.44963564E+02  3.34577647E+01  3.14450911E-01  6.98172665E+00
  39   39   39     Se   34  --   2.64548762E+02  3.40532909E+01  3.94857052E-01  6.86308609E+00
  40   40   40     Se   34  --   2.38376277E+02  3.38095773E+01  6.38727155E-02  6.98310926E+00
  41   41   41     Zr   40  --   8.46482332E+01  3.63023474E+01 -1.58871126E-01  9.63090425E+00
  42   42   42     Zr   40  --   8.98698634E+01  3.65312097E+01 -2.39048999E-01  9.82727383E+00
  43   43   43     Zr   40  --   8.97734387E+01  3.61926127E+01 -8.63136746E-03  9.82735030E+00
  44   44   44     Zr   40  --   8.47519045E+01  3.66879796E+01  1.84704921E-01  9.63056353E+00
  45   45   45     Zr   40  --   8.87475367E+01  3.72691340E+01 -6.02339403E-01  9.82145998E+00
  46   46   46     Xe   54  --   3.86307171E+02  5.52031263E+01 -1.05512168E+00  7.98591185E+00
  47   47   47     Xe   54  --   3.91303229E+02  5.29616680E+01  2.02890120E-01  7.99005139E+00
  48   48   48     Xe   54  --   3.82302365E+02  7.77744642E+01 -5.36116377E+00  7.99048514E+00
  49   49   49     Xe   54  --   3.80744727E+02  5.31741926E+01  3.31640484E+00  7.98679383E+00
  50   50   50     Xe   54  --   3.81350456E+02  5.86981480E+01  6.01823049E-01  7.98156736E+00
  51   51   51     Xe   54  --   3.90675116E+02  5.06293369E+01 -1.27422627E+00  7.98336171E+00
  52   52   52     Xe   54  --   3.89006538E+02  5.61008181E+01 -2.14776381E+00  7.98409054E+00
  53   53   53     Xe   54  --   3.82742678E+02  5.27324374E+01  5.08655942E-01  7.98139189E+00
  54   54   54     Xe   54  --   3.79230438E+02  5.23622334E+01 -2.75715251E+00  7.97353247E+00
  55   55   55     Xe   54  --   3.86469402E+02  5.31978622E+01  8.54848320E-01  7.98911420E+00
  56   56   56     Xe   54  --   3.82770727E+02  4.98089914E+01  1.09841111E-01  7.98589385E+00
  57   57   57     Xe   54  --   3.69058969E+02  5.24639194E+01  3.89510860E-01  7.99069901E+00
------------------------------------------------------------------------------------------------
  Sum                            1.22000703E+04  1.36331559E+03 -1.32102662E-11  3.84000002E+02
```

The error bar is the root of the sum of the squares of the two changes in each element's mean. It covers the settings and the choice between these two functionals, and not the choice of how to divide space.

| Element | First run (e) | Lighter settings (e) | HSE06 (e) | ± |
| --- | --- | --- | --- | --- |
| Zr | +2.220 | +2.218 | +2.252 | 0.035 |
| Se | -0.910 | -0.908 | -0.920 | 0.013 |
| Xe | +0.016 | +0.016 | +0.015 | 0.001 |
| N | -0.008 | -0.007 | -0.007 | 0.000 |
| Cl | -0.622 | -0.622 | -0.632 | 0.009 |

Hirshfeld's rule divides space otherwise. It shares the density at each point among the atoms in proportion to their free, neutral densities, and usually gives smaller charges. Here it was applied to the smooth valence density of the first run.

```
* Integrated atomic properties
# Integrable properties 1 to 4
# Id   cp   ncp   Name  Z   mult     Volume            Pop             Lap          electrons
  1    1    1      N    7   --   1.43939506E+02  6.93506267E+00  2.55575036E-02  4.93892798E+00
  2    2    2      N    7   --   1.50076271E+02  7.01652118E+00  7.83893064E-03  5.00473528E+00
  3    3    3      N    7   --   1.35951782E+02  6.98906701E+00 -2.81306013E-02  5.01050973E+00
  4    4    4      N    7   --   1.48331897E+02  6.99756954E+00 -4.02745546E-03  5.01105191E+00
  5    5    5      N    7   --   1.49325725E+02  7.06276227E+00 -1.89519958E-03  5.00553185E+00
  6    6    6      N    7   --   1.49207896E+02  7.02416756E+00  6.19595183E-03  5.00951309E+00
  7    7    7      N    7   --   1.49399390E+02  6.98798295E+00 -8.17466061E-03  5.00861057E+00
  8    8    8      N    7   --   9.95160043E+01  6.98063660E+00 -4.69761523E-01  4.96163187E+00
  9    9    9      N    7   --   1.54049781E+02  7.01002280E+00 -1.75394371E-03  5.02126957E+00
  10   10   10     N    7   --   1.54657588E+02  6.98009851E+00  5.25345877E-03  5.01386243E+00
  11   11   11     N    7   --   1.43233885E+02  7.07480396E+00 -3.48931852E-02  5.01390395E+00
  12   12   12     N    7   --   1.47129624E+02  7.02680383E+00 -1.89668743E-03  5.02062190E+00
  13   13   13     N    7   --   1.54629037E+02  7.02572469E+00  2.57980063E-03  5.00902525E+00
  14   14   14     N    7   --   1.57709735E+02  7.03315662E+00  1.10354702E-02  5.00775023E+00
  15   15   15     N    7   --   1.52294037E+02  7.02123213E+00 -2.86995529E-03  5.01997498E+00
  16   16   16     N    7   --   1.53357413E+02  6.99523608E+00  1.31796238E-04  5.01790098E+00
  17   17   17     N    7   --   1.44237549E+02  6.99800287E+00 -1.14957151E-02  5.01075209E+00
  18   18   18     N    7   --   1.51067725E+02  7.06473805E+00 -1.84590046E-03  5.01173725E+00
  19   19   19     N    7   --   1.50998897E+02  7.03817188E+00  1.68218914E-03  5.01669485E+00
  20   20   20     N    7   --   1.39133672E+02  6.92321513E+00  2.94166450E-02  4.93972480E+00
  21   21   21     N    7   --   1.39868538E+02  7.00296138E+00 -3.42663390E-02  5.01668020E+00
  22   22   22     N    7   --   1.43558517E+02  7.05776729E+00 -1.57676732E-02  5.00061338E+00
  23   23   23     N    7   --   1.42277233E+02  7.01333238E+00 -1.87343496E-02  5.00880516E+00
  24   24   24     N    7   --   1.00527635E+02  6.95219368E+00 -4.57044775E-01  4.96104314E+00
  25   25   25     Cl   17  --   1.70433726E+02  1.68849673E+01 -1.19999215E+00  7.10811168E+00
  26   26   26     Cl   17  --   1.67326056E+02  1.66618659E+01 -1.20211198E+00  7.11770931E+00
  27   27   27     Cl   17  --   1.96312851E+02  1.68884363E+01 -8.51529416E-01  7.15784556E+00
  28   28   28     Cl   17  --   2.00217637E+02  1.78262273E+01 -8.42827406E-01  7.15841547E+00
  29   29   29     Cl   17  --   1.98149125E+02  1.72358363E+01 -8.33429095E-01  7.16579596E+00
  30   30   30     Cl   17  --   2.14916382E+02  1.65980167E+01 -8.18173170E-01  7.16680209E+00
  31   31   31     Cl   17  --   2.15026495E+02  1.74944807E+01 -8.36413958E-01  7.18143046E+00
  32   32   32     Cl   17  --   1.77048278E+02  1.70676635E+01 -1.13373046E+00  7.10211555E+00
  33   33   33     Cl   17  --   1.73385250E+02  1.67129701E+01 -1.17126489E+00  7.09950132E+00
  34   34   34     Cl   17  --   1.73312895E+02  1.70695589E+01 -1.13221711E+00  7.09962544E+00
  35   35   35     Cl   17  --   2.04219667E+02  1.71090377E+01 -8.50431760E-01  7.16623986E+00
  36   36   36     Cl   17  --   1.73458510E+02  1.67201649E+01 -1.18318789E+00  7.10551619E+00
  37   37   37     Se   34  --   2.24722038E+02  3.26038183E+01 -7.86094771E-01  6.22771896E+00
  38   38   38     Se   34  --   2.01680560E+02  3.30341331E+01 -1.00018085E+00  6.20452406E+00
  39   39   39     Se   34  --   2.22760062E+02  3.28208987E+01 -7.94402701E-01  6.23349774E+00
  40   40   40     Se   34  --   1.97644840E+02  3.35862347E+01 -1.00208790E+00  6.21373773E+00
  41   41   41     Zr   40  --   2.34572710E+02  4.05942109E+01  3.72329930E+00  1.15504470E+01
  42   42   42     Zr   40  --   2.21738490E+02  3.81055591E+01  3.28345631E+00  1.15891124E+01
  43   43   43     Zr   40  --   2.21883785E+02  3.83190362E+01  3.28733914E+00  1.15864270E+01
  44   44   44     Zr   40  --   2.35458733E+02  3.79525305E+01  3.69203992E+00  1.15516873E+01
  45   45   45     Zr   40  --   2.05705350E+02  3.82138443E+01  2.88020341E+00  1.15868823E+01
  46   46   46     Xe   54  --   3.80619909E+02  5.15825334E+01 -6.27042819E-03  7.97167490E+00
  47   47   47     Xe   54  --   3.81873930E+02  5.20217556E+01 -3.50704767E-02  7.96820236E+00
  48   48   48     Xe   54  --   3.77600013E+02  5.23803747E+01 -1.99328946E-02  7.97517885E+00
  49   49   49     Xe   54  --   3.73147714E+02  5.17037743E+01 -2.36881366E-02  7.96517880E+00
  50   50   50     Xe   54  --   3.75577181E+02  5.12654860E+01  6.94722413E-03  7.96839575E+00
  51   51   51     Xe   54  --   3.84281331E+02  5.20138097E+01 -2.64374776E-03  7.96703776E+00
  52   52   52     Xe   54  --   3.82913620E+02  5.30762941E+01  4.68921530E-03  7.97184935E+00
  53   53   53     Xe   54  --   3.73548042E+02  5.16838777E+01 -2.29241259E-02  7.95467089E+00
  54   54   54     Xe   54  --   3.68422490E+02  5.17446013E+01 -2.04835520E-02  7.94193281E+00
  55   55   55     Xe   54  --   3.80451843E+02  5.30906902E+01 -1.93021055E-02  7.97302890E+00
  56   56   56     Xe   54  --   3.74059100E+02  5.39473938E+01 -4.21348766E-02  7.96027617E+00
  57   57   57     Xe   54  --   3.63122308E+02  5.15679844E+01 -4.45824390E-02  7.96855892E+00
------------------------------------------------------------------------------------------------
  Sum                            1.22000703E+04  1.32378930E+03 -1.10460863E-10  3.84000001E+02
```

critic2 took 20.3 s, reading the grids included, with 16 threads (AMD EPYC).

| Element | Valence | Mean N | Hirshfeld charge (e) | Bader charge (e) |
| --- | --- | --- | --- | --- |
| Zr | 12 | 11.573 | +0.427 | +2.220 |
| Se | 6 | 6.220 | -0.220 | -0.910 |
| Xe | 8 | 7.965 | +0.034 | +0.016 |
| N | 5 | 5.002 | -0.002 | -0.008 |
| Cl | 7 | 7.136 | -0.136 | -0.622 |

The nominal charges are oxidation states that were assumed with the composition, and not calculated, so they need not be this structure's. Against them the mean Bader charges are Zr +2.22 for +4 (55%), Se -0.91 for +4 (the opposite sign), Xe +0.02 for +4 (0%), N -0.01 for -3 (0%) and Cl -0.62 for -1 (62%).

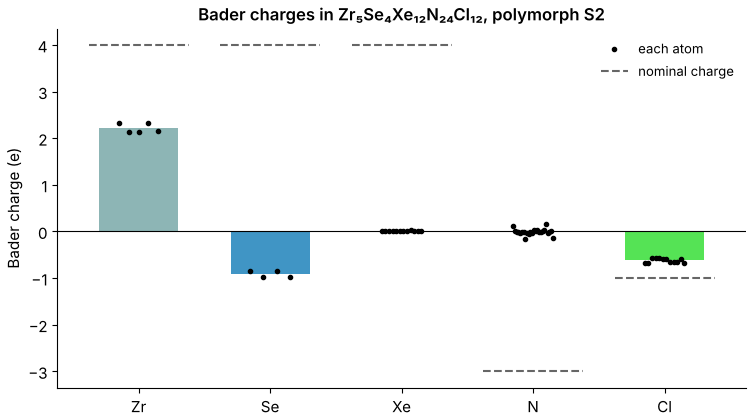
The Bader charge of each atom (dots) and each element's mean (bars), with the assumed nominal charges (dashed).

Neighbours are pairs with no third atom in the sphere that they span, and within 1.2 times either atom's nearest distance, with each distance scaled by the two covalent radii. A contact with under a fifth of the density of the densest one between the same elements is left out, as is one whose line dips twice. Along each pair's straight line the density of all electrons was interpolated, and its least value found. That lies close to the bond critical point of an unbent bond. It is low where closed shells touch, and higher where electrons are shared. Its place divides the distance into two radii.

| Pair | Distance (Å) | In the cell | Least density (e/Å³) | First radius (Å) | Second radius (Å) |
| --- | --- | --- | --- | --- | --- |
| N1–N24 | 1.096 | 1 | 4.788 | 0.54 | 0.56 |
| N2–N21 | 1.097 | 1 | 4.814 | 0.55 | 0.55 |
| N10–N15 | 1.097 | 1 | 4.815 | 0.55 | 0.55 |
| N12–N13 | 1.097 | 1 | 4.816 | 0.55 | 0.55 |
| N14–N9 | 1.097 | 1 | 4.815 | 0.55 | 0.55 |
| N17–N7 | 1.097 | 1 | 4.815 | 0.55 | 0.55 |
| N18–N6 | 1.097 | 1 | 4.818 | 0.55 | 0.55 |
| N19–N5 | 1.097 | 1 | 4.816 | 0.55 | 0.55 |
| N20–N8 | 1.097 | 1 | 4.786 | 0.54 | 0.56 |
| N22–N3 | 1.097 | 1 | 4.817 | 0.55 | 0.55 |
| N23–N4 | 1.097 | 1 | 4.816 | 0.55 | 0.55 |
| N11–N16 | 1.098 | 1 | 4.814 | 0.55 | 0.55 |
| Zr1–Cl3 | 2.339 | 1 | 0.634 | 1.12 | 1.22 |
| Zr4–Cl11 | 2.339 | 1 | 0.633 | 1.12 | 1.22 |
| Zr1–Cl4 | 2.340 | 1 | 0.636 | 1.12 | 1.22 |
| Zr4–Cl5 | 2.343 | 1 | 0.633 | 1.12 | 1.22 |
| Zr4–Cl6 | 2.352 | 1 | 0.619 | 1.13 | 1.22 |
| Zr1–Cl7 | 2.354 | 1 | 0.614 | 1.13 | 1.22 |
| Zr2–Cl10 | 2.453 | 1 | 0.494 | 1.18 | 1.28 |
| Zr3–Cl8 | 2.456 | 1 | 0.491 | 1.18 | 1.28 |
| Zr5–Cl2 | 2.513 | 1 | 0.436 | 1.21 | 1.31 |
| Zr5–Cl1 | 2.514 | 1 | 0.434 | 1.21 | 1.31 |
| Zr2–Cl12 | 2.547 | 1 | 0.398 | 1.22 | 1.32 |
| Zr3–Cl9 | 2.551 | 1 | 0.394 | 1.22 | 1.33 |
| Zr3–Cl12 | 2.607 | 1 | 0.352 | 1.25 | 1.36 |
| Zr2–Cl9 | 2.612 | 1 | 0.349 | 1.25 | 1.36 |
| Zr1–Cl1 | 2.674 | 1 | 0.301 | 1.28 | 1.39 |
| Zr4–Cl2 | 2.677 | 1 | 0.299 | 1.28 | 1.39 |
| Zr1–Cl10 | 2.726 | 1 | 0.266 | 1.28 | 1.44 |
| Zr4–Cl8 | 2.736 | 1 | 0.261 | 1.29 | 1.45 |
| Zr3–Se1 | 2.451 | 1 | 0.615 | 1.18 | 1.27 |
| Zr2–Se3 | 2.454 | 1 | 0.612 | 1.18 | 1.28 |
| Zr2–Se4 | 2.579 | 1 | 0.491 | 1.24 | 1.34 |
| Zr3–Se2 | 2.584 | 1 | 0.485 | 1.24 | 1.34 |
| Zr5–Se3 | 2.661 | 1 | 0.408 | 1.28 | 1.38 |
| Zr5–Se1 | 2.663 | 1 | 0.408 | 1.28 | 1.38 |
| Zr5–Se4 | 2.699 | 1 | 0.389 | 1.27 | 1.43 |
| Zr5–Se2 | 2.700 | 1 | 0.389 | 1.27 | 1.43 |
| Zr4–Se2 | 2.864 | 1 | 0.275 | 1.35 | 1.52 |
| Zr1–Se4 | 2.865 | 1 | 0.274 | 1.35 | 1.52 |
| Zr3–Zr5 | 3.587 | 1 | 0.157 | 1.97 | 1.61 |
| Zr2–Zr5 | 3.590 | 1 | 0.157 | 1.97 | 1.62 |
| Xe7–Cl4 | 3.784 | 1 | 0.042 | 2.01 | 1.78 |
| Xe9–Cl2 | 3.798 | 1 | 0.043 | 2.01 | 1.79 |
| Xe5–Cl5 | 3.818 | 1 | 0.039 | 2.02 | 1.79 |
| Xe5–Cl3 | 3.837 | 1 | 0.040 | 2.03 | 1.80 |
| Xe10–Cl1 | 3.853 | 1 | 0.039 | 2.04 | 1.81 |
| Xe1–Cl2 | 3.863 | 1 | 0.038 | 2.05 | 1.82 |
| Xe9–Cl12 | 3.879 | 1 | 0.037 | 2.06 | 1.82 |
| Xe7–Cl11 | 3.908 | 1 | 0.034 | 2.07 | 1.84 |
| Xe6–Cl10 | 3.933 | 1 | 0.032 | 2.08 | 1.85 |
| Xe11–Cl11 | 3.933 | 1 | 0.034 | 2.08 | 1.85 |
| Xe9–Cl11 | 3.935 | 1 | 0.035 | 2.05 | 1.89 |
| Xe3–Cl12 | 3.943 | 1 | 0.032 | 2.09 | 1.85 |
| Xe8–Cl9 | 3.945 | 1 | 0.033 | 2.09 | 1.85 |
| Xe1–Cl8 | 3.963 | 1 | 0.031 | 2.10 | 1.86 |
| Xe4–Cl7 | 3.989 | 1 | 0.031 | 2.11 | 1.87 |
| Xe10–Cl10 | 4.003 | 1 | 0.029 | 2.12 | 1.88 |
| Xe3–Cl2 | 4.032 | 1 | 0.027 | 2.14 | 1.90 |
| Xe2–Cl12 | 4.056 | 1 | 0.027 | 2.15 | 1.91 |
| Xe1–Cl5 | 4.113 | 1 | 0.025 | 2.14 | 1.97 |
| Xe12–Cl3 | 4.150 | 1 | 0.023 | 2.20 | 1.95 |
| Xe9–Cl7 | 4.167 | 1 | 0.021 | 2.21 | 1.96 |
| Xe9–Cl5 | 4.172 | 1 | 0.023 | 2.17 | 2.00 |
| Xe9–Cl8 | 4.197 | 1 | 0.021 | 2.22 | 1.97 |
| Se3–Xe11 | 3.893 | 1 | 0.045 | 1.87 | 2.02 |
| Se1–Xe12 | 3.965 | 1 | 0.040 | 1.90 | 2.06 |
| Se4–Xe12 | 4.002 | 1 | 0.037 | 1.92 | 2.08 |
| Se2–Xe11 | 4.128 | 1 | 0.030 | 1.98 | 2.15 |
| Se1–Xe2 | 4.129 | 1 | 0.031 | 2.02 | 2.11 |
| Se4–Xe4 | 4.131 | 1 | 0.030 | 2.02 | 2.11 |
| Se4–Xe3 | 4.160 | 1 | 0.029 | 2.04 | 2.12 |
| Se3–Xe8 | 4.256 | 1 | 0.025 | 2.09 | 2.17 |
| Se3–Xe10 | 4.452 | 1 | 0.019 | 2.18 | 2.27 |
| Xe12–Xe2 | 4.038 | 1 | 0.042 | 2.02 | 2.02 |
| Xe2–Xe3 | 4.062 | 1 | 0.041 | 2.03 | 2.03 |
| Xe1–Xe3 | 4.075 | 1 | 0.040 | 2.04 | 2.04 |
| Xe12–Xe4 | 4.092 | 1 | 0.038 | 2.05 | 2.05 |
| Xe11–Xe5 | 4.132 | 1 | 0.036 | 2.07 | 2.07 |
| Xe11–Xe8 | 4.162 | 1 | 0.034 | 2.08 | 2.08 |
| Xe1–Xe11 | 4.175 | 1 | 0.033 | 2.09 | 2.09 |
| Xe1–Xe2 | 4.177 | 1 | 0.033 | 2.09 | 2.09 |
| Xe10–Xe6 | 4.194 | 1 | 0.032 | 2.10 | 2.10 |
| Xe10–Xe12 | 4.203 | 1 | 0.032 | 2.10 | 2.10 |
| Xe2–Xe6 | 4.209 | 1 | 0.031 | 2.10 | 2.10 |
| Xe12–Xe5 | 4.233 | 1 | 0.030 | 2.12 | 2.12 |
| Xe5–Xe7 | 4.234 | 1 | 0.030 | 2.12 | 2.12 |
| Xe12–Xe7 | 4.242 | 1 | 0.030 | 2.12 | 2.12 |
| Xe2–Xe4 | 4.246 | 1 | 0.030 | 2.12 | 2.12 |
| Xe4–Xe7 | 4.247 | 1 | 0.029 | 2.12 | 2.12 |
| Xe12–Xe3 | 4.289 | 1 | 0.027 | 2.14 | 2.14 |
| Xe3–Xe8 | 4.306 | 1 | 0.026 | 2.15 | 2.15 |
| Xe10–Xe8 | 4.307 | 1 | 0.026 | 2.15 | 2.15 |
| Xe6–Xe8 | 4.319 | 1 | 0.026 | 2.16 | 2.16 |
| Xe4–Xe6 | 4.320 | 1 | 0.026 | 2.16 | 2.16 |
| Xe1–Xe5 | 4.328 | 1 | 0.025 | 2.16 | 2.16 |
| Xe10–Xe11 | 4.332 | 1 | 0.025 | 2.17 | 2.17 |
| Xe11–Xe7 | 4.351 | 1 | 0.024 | 2.18 | 2.18 |
| Xe10–Xe3 | 4.383 | 1 | 0.023 | 2.19 | 2.19 |
| Xe6–Xe7 | 4.389 | 1 | 0.023 | 2.19 | 2.19 |
| Xe3–Xe9 | 4.427 | 1 | 0.021 | 2.21 | 2.21 |
| Xe4–Xe5 | 4.431 | 1 | 0.021 | 2.22 | 2.22 |
| Xe1–Xe10 | 4.438 | 1 | 0.021 | 2.22 | 2.22 |
| Xe3–Xe4 | 4.527 | 1 | 0.018 | 2.26 | 2.26 |
| Xe10–Xe7 | 4.569 | 1 | 0.017 | 2.28 | 2.28 |
| Xe11–N2 | 3.658 | 1 | 0.033 | 2.05 | 1.61 |
| Xe9–N7 | 3.691 | 1 | 0.033 | 2.07 | 1.62 |
| Xe9–N4 | 3.696 | 1 | 0.031 | 2.07 | 1.63 |
| Xe9–N10 | 3.814 | 1 | 0.026 | 2.14 | 1.68 |
| Xe7–N14 | 3.824 | 1 | 0.025 | 2.14 | 1.68 |
| Xe9–N17 | 3.838 | 1 | 0.029 | 2.11 | 1.73 |
| Xe9–N12 | 3.842 | 1 | 0.024 | 2.15 | 1.69 |
| Xe9–N15 | 3.927 | 1 | 0.024 | 2.16 | 1.77 |

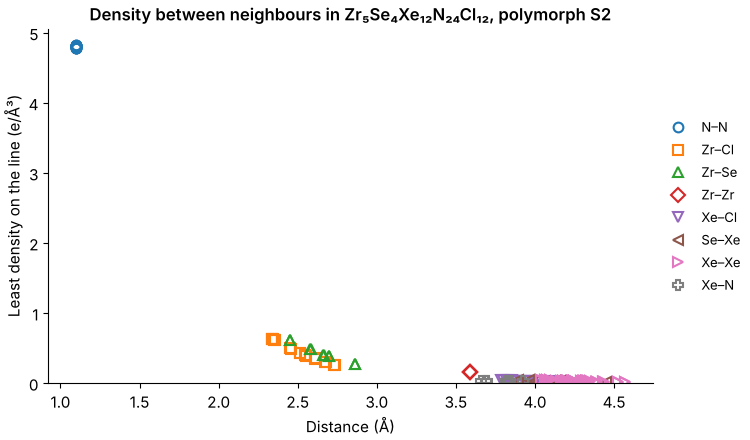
The least electron density on the straight line between each pair of neighbours, against their distance.

This is the density in e/Å³ along the densest contact of each pair of elements, against the share of the way from the first atom to the second.

| Share | N–N, 1.10 Å | Zr–Cl, 2.34 Å | Zr–Se, 2.45 Å | Zr–Zr, 3.59 Å | Xe–Cl, 3.80 Å | Se–Xe, 3.89 Å | Xe–Xe, 4.04 Å | Xe–N, 3.66 Å |
| --- | --- | --- | --- | --- | --- | --- | --- | --- |
| 0.15 | 23.7 | 20.1 | 16.1 | 4.82 | 6.21 | 2.72 | 4.6 | 7.45 |
| 0.20 | 9.49 | 6.6 | 5.83 | 2.2 | 1.77 | 1.05 | 1.45 | 2.02 |
| 0.25 | 6.04 | 4.02 | 3.56 | 0.862 | 0.899 | 0.563 | 0.748 | 1 |
| 0.30 | 5.25 | 2.46 | 2.11 | 0.365 | 0.496 | 0.296 | 0.39 | 0.569 |
| 0.35 | 5.03 | 1.44 | 1.24 | 0.217 | 0.261 | 0.153 | 0.196 | 0.309 |
| 0.40 | 4.92 | 0.897 | 0.806 | 0.176 | 0.135 | 0.0809 | 0.0979 | 0.164 |
| 0.45 | 4.84 | 0.671 | 0.64 | 0.164 | 0.0721 | 0.0505 | 0.0543 | 0.0863 |
| 0.50 | 4.82 | 0.643 | 0.619 | 0.16 | 0.0462 | 0.0463 | 0.0423 | 0.0482 |
| 0.55 | 4.84 | 0.742 | 0.683 | 0.157 | 0.0451 | 0.0664 | 0.0546 | 0.034 |
| 0.60 | 4.92 | 0.943 | 0.811 | 0.164 | 0.0709 | 0.121 | 0.0985 | 0.0382 |
| 0.65 | 5.03 | 1.24 | 1 | 0.204 | 0.141 | 0.235 | 0.197 | 0.0671 |
| 0.70 | 5.25 | 1.62 | 1.33 | 0.358 | 0.301 | 0.453 | 0.391 | 0.145 |
| 0.75 | 6.04 | 1.99 | 2.23 | 0.867 | 0.633 | 0.836 | 0.748 | 0.33 |
| 0.80 | 9.49 | 2.59 | 6.16 | 2.22 | 1.23 | 1.62 | 1.44 | 0.764 |
| 0.85 | 23.7 | 7.24 | 24.1 | 4.82 | 1.96 | 5.5 | 4.6 | 1.65 |

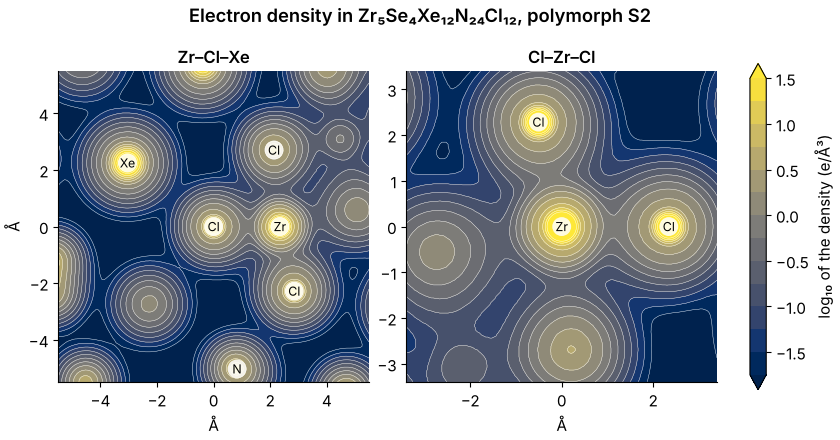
The density of all electrons in planes through Zr–Cl–Xe and Cl–Zr–Cl, with contours a quarter of a decade apart. Atoms within 0.35 Å of a plane are labelled.

The electron localisation function, ELF, is near 1 where electrons pair, 0.5 in a uniform gas, and near 0 between closed shells. It was found from the smooth valence orbitals on a grid of 64×80×84 points, so it is only qualitative near a nucleus, and means nothing inside the cores. These are its values along the same lines.

| Share | N–N | Zr–Cl | Zr–Se | Zr–Zr | Xe–Cl | Se–Xe | Xe–Xe | Xe–N |
| --- | --- | --- | --- | --- | --- | --- | --- | --- |
| 0.25 | 0.51 | 0.85 | 0.83 | 0.47 | 0.90 | 0.90 | 0.90 | 0.90 |
| 0.30 | 0.66 | 0.80 | 0.74 | 0.14 | 0.88 | 0.85 | 0.86 | 0.89 |
| 0.35 | 0.76 | 0.62 | 0.53 | 0.09 | 0.82 | 0.70 | 0.77 | 0.85 |
| 0.40 | 0.83 | 0.37 | 0.36 | 0.14 | 0.64 | 0.30 | 0.44 | 0.76 |
| 0.45 | 0.86 | 0.28 | 0.36 | 0.23 | 0.23 | 0.05 | 0.09 | 0.48 |
| 0.50 | 0.87 | 0.38 | 0.51 | 0.26 | 0.04 | 0.04 | 0.03 | 0.11 |
| 0.55 | 0.86 | 0.60 | 0.68 | 0.22 | 0.03 | 0.16 | 0.08 | 0.02 |
| 0.60 | 0.83 | 0.77 | 0.79 | 0.13 | 0.16 | 0.56 | 0.45 | 0.02 |
| 0.65 | 0.76 | 0.83 | 0.82 | 0.08 | 0.58 | 0.80 | 0.76 | 0.17 |
| 0.70 | 0.65 | 0.84 | 0.81 | 0.17 | 0.81 | 0.87 | 0.86 | 0.55 |
| 0.75 | 0.49 | 0.80 | 0.77 | 0.51 | 0.88 | 0.90 | 0.90 | 0.74 |

| Pair | Mean ELF where the density is least |
| --- | --- |
| N–N | 0.87 |
| Zr–Cl | 0.25 |
| Zr–Se | 0.38 |
| Zr–Zr | 0.22 |
| Xe–Cl | 0.02 |
| Se–Xe | 0.02 |
| Xe–Xe | 0.02 |
| Xe–N | 0.01 |

Its maxima above 0.6 that lie over 0.45 Å from every nucleus mark bonding pairs, lone pairs, or the closed outer shell of an anion or a cation. One this close to a heavy atom can lie inside its core. In a void with almost no density the function is unreliable. Those over 0.5 Å beyond the nearest atom's covalent radius aren't listed. This is the highest beside each site.

| Nearest site | ELF | Fractional position | Distance (Å) | Next nearest | Its distance (Å) |
| --- | --- | --- | --- | --- | --- |
| N20 | 0.97 | 0.969 0.250 0.548 | 0.73 | N8 | 1.83 |
| N1 | 0.97 | 0.844 0.638 0.917 | 0.66 | N24 | 1.75 |
| N2 | 0.97 | 0.594 0.362 0.321 | 0.75 | N21 | 1.85 |
| N14 | 0.97 | 0.656 0.525 0.381 | 0.73 | N9 | 1.82 |
| N6 | 0.97 | 0.906 0.488 0.381 | 0.68 | N18 | 1.78 |
| N13 | 0.97 | 0.766 0.238 0.190 | 0.72 | N12 | 1.81 |
| N19 | 0.97 | 0.703 0.600 0.071 | 0.70 | N5 | 1.80 |
| N15 | 0.97 | 0.156 0.225 0.155 | 0.72 | N10 | 1.82 |
| N10 | 0.97 | 0.016 0.388 0.095 | 0.71 | N15 | 1.81 |
| N5 | 0.97 | 0.797 0.438 0.190 | 0.76 | N19 | 1.86 |
| N23 | 0.97 | 0.078 0.550 0.619 | 0.71 | N4 | 1.81 |
| N7 | 0.97 | 0.781 0.475 0.810 | 0.68 | N17 | 1.77 |
| N16 | 0.97 | 0.641 0.012 0.310 | 0.72 | N11 | 1.81 |
| N22 | 0.97 | 0.703 0.612 0.571 | 0.72 | N3 | 1.81 |
| N17 | 0.97 | 0.703 0.362 0.976 | 0.74 | N7 | 1.83 |
| N18 | 0.97 | 0.016 0.325 0.345 | 0.71 | N6 | 1.80 |
| N4 | 0.97 | 0.938 0.400 0.619 | 0.75 | N23 | 1.84 |
| N9 | 0.97 | 0.609 0.712 0.369 | 0.64 | N14 | 1.73 |
| N12 | 0.97 | 0.844 0.138 0.060 | 0.69 | N13 | 1.78 |
| N11 | 0.97 | 0.672 0.888 0.476 | 0.70 | N16 | 1.79 |
| N3 | 0.97 | 0.797 0.675 0.714 | 0.74 | N22 | 1.83 |
| N21 | 0.96 | 0.734 0.225 0.440 | 0.75 | N2 | 1.84 |
| N8 | 0.96 | 0.828 0.125 0.667 | 0.68 | N20 | 1.77 |
| N24 | 0.96 | 0.969 0.775 0.821 | 0.63 | N1 | 1.73 |
| Se4 | 0.92 | 0.234 0.788 0.929 | 0.86 | Zr2 | 3.22 |
| Se2 | 0.92 | 0.562 0.112 0.560 | 0.82 | N21 | 2.96 |
| Se1 | 0.91 | 0.594 0.825 0.905 | 0.83 | Cl3 | 3.17 |
| Se3 | 0.91 | 0.203 0.088 0.595 | 0.84 | Cl11 | 3.10 |
| Cl12 | 0.91 | 0.969 0.025 0.869 | 0.77 | Zr2 | 2.99 |
| Cl8 | 0.90 | 0.719 0.200 0.845 | 0.77 | Zr3 | 2.98 |
| Cl1 | 0.90 | 0.531 0.800 0.631 | 0.82 | N22 | 2.92 |
| Cl10 | 0.90 | 0.078 0.712 0.631 | 0.78 | N23 | 2.81 |
| Cl9 | 0.90 | 0.844 0.875 0.607 | 0.77 | N3 | 2.92 |
| Cl2 | 0.90 | 0.281 0.112 0.857 | 0.78 | Zr4 | 3.00 |
| Xe4 | 0.90 | 0.141 0.588 0.107 | 0.94 | N10 | 3.41 |
| Xe7 | 0.90 | 0.359 0.488 0.417 | 0.95 | N14 | 3.21 |
| Xe9 | 0.90 | 0.094 0.312 0.821 | 0.95 | N4 | 3.22 |
| Xe1 | 0.90 | 0.391 0.125 0.083 | 0.96 | Cl2 | 3.43 |
| Xe8 | 0.90 | 0.016 0.138 0.333 | 0.95 | N15 | 3.01 |
| Xe2 | 0.90 | 0.688 0.838 0.155 | 0.95 | Xe12 | 3.20 |
| Xe6 | 0.90 | 0.891 0.712 0.369 | 0.95 | N9 | 2.95 |
| Xe5 | 0.90 | 0.391 0.412 0.048 | 0.95 | Cl5 | 2.94 |
| Xe12 | 0.90 | 0.500 0.712 0.083 | 0.95 | N19 | 3.02 |
| Xe3 | 0.90 | 0.203 0.988 0.119 | 0.96 | Xe1 | 3.18 |
| Xe11 | 0.90 | 0.391 0.250 0.369 | 0.96 | N2 | 2.82 |
| Xe10 | 0.90 | 0.406 0.862 0.393 | 0.94 | N11 | 2.98 |
| Zr2 | 0.90 | 0.047 0.850 0.762 | 0.63 | N24 | 2.03 |
| Zr1 | 0.90 | 0.281 0.662 0.738 | 0.59 | Cl10 | 2.17 |
| Zr3 | 0.90 | 0.766 0.050 0.726 | 0.67 | N8 | 1.98 |
| Cl4 | 0.90 | 0.406 0.588 0.571 | 0.78 | Zr1 | 2.92 |
| Cl5 | 0.90 | 0.422 0.312 0.917 | 0.77 | Zr4 | 2.88 |
| Zr4 | 0.90 | 0.438 0.225 0.750 | 0.56 | Cl2 | 2.16 |
| Cl6 | 0.90 | 0.625 0.388 0.571 | 0.78 | Zr4 | 2.89 |
| Cl3 | 0.89 | 0.516 0.625 0.917 | 0.78 | Zr1 | 2.93 |
| Cl7 | 0.89 | 0.188 0.512 0.917 | 0.80 | Zr1 | 2.89 |
| Cl11 | 0.89 | 0.234 0.275 0.643 | 0.76 | Zr4 | 2.82 |

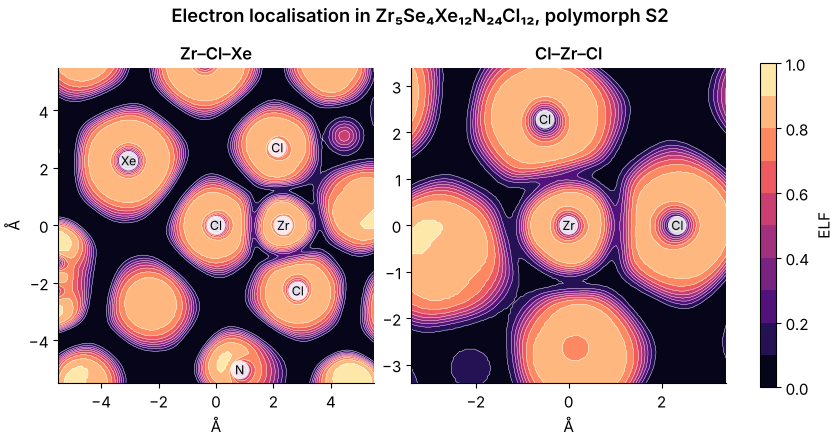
The electron localisation function of the valence electrons in planes through Zr–Cl–Xe and Cl–Zr–Cl. Atoms within 0.35 Å of a plane are labelled, and values inside their cores mean nothing. Any specks or ragged edges where the density is low are numerical noise.

VASP averages an electron's electrostatic energy in the smooth density over a small sphere round each nucleus. Between atoms of one element, a lower energy tends to bind the core electrons more tightly. It isn't a core level, which also feels exchange and correlation, and the true shape of the atom's own shells inside its sphere. So calculated core levels can split by more or less. These are VASP's values in eV, with the atoms in order of atomic number.

```
 average (electrostatic) potential at core
       1-129.6985       2-128.4631       3-128.5230       4-128.4910       5-128.5149
       6-128.5623       7-128.4644       8-129.8899       9-128.4184      10-128.5177
      11-128.6448      12-128.5481      13-128.5461      14-128.4108      15-128.5196
      16-128.6423      17-128.4599      18-128.5616      19-128.5160      20-129.7146
      21-128.4717      22-128.5100      23-128.4899      24-129.8745      25-154.2972
      26-154.3077      27-153.6953      28-153.5868      29-153.5952      30-153.6279
      31-153.6402      32-154.5338      33-154.8452      34-154.5521      35-153.7063
      36-154.8574      37 -62.0503      38 -62.3586      39 -62.0690      40 -62.3650
      41-115.5931      42-115.6442      43-115.6424      44-115.6038      45-115.7248
      46 -61.0417      47 -61.2492      48 -61.2194      49 -61.2292      50 -60.9376
      51 -61.2255      52 -61.0177      53 -61.2908      54 -61.1503      55 -61.1233
      56 -61.0931      57 -61.1109
```

| Site | Energy at the core (eV) | Below the element's mean (eV) | Madelung potential of the Bader charges (V) | Of the nominal charges (V) |
| --- | --- | --- | --- | --- |
| Zr1 | -115.593 | -0.05 | -14.98 | -14.59 |
| Zr2 | -115.644 | 0.00 | -11.87 | +14.72 |
| Zr3 | -115.642 | 0.00 | -11.93 | +6.70 |
| Zr4 | -115.604 | -0.04 | -15.02 | -17.03 |
| Zr5 | -115.725 | +0.08 | -11.59 | +46.50 |
| Se1 | -62.050 | -0.16 | +11.08 | +25.14 |
| Se2 | -62.359 | +0.15 | +13.12 | +9.54 |
| Se3 | -62.069 | -0.14 | +11.22 | +26.93 |
| Se4 | -62.365 | +0.15 | +13.21 | +36.73 |
| Xe1 | -61.042 | -0.10 | -1.03 | -0.08 |
| Xe2 | -61.249 | +0.11 | -0.82 | -2.17 |
| Xe3 | -61.219 | +0.08 | -0.89 | +17.82 |
| Xe4 | -61.229 | +0.09 | -1.11 | -17.23 |
| Xe5 | -60.938 | -0.20 | -1.66 | -31.74 |
| Xe6 | -61.225 | +0.08 | -1.16 | -25.20 |
| Xe7 | -61.018 | -0.12 | -1.61 | -29.02 |
| Xe8 | -61.291 | +0.15 | -0.78 | -23.04 |
| Xe9 | -61.150 | +0.01 | -1.11 | -37.92 |
| Xe10 | -61.123 | -0.02 | -0.87 | +7.77 |
| Xe11 | -61.093 | -0.05 | -1.26 | -11.84 |
| Xe12 | -61.111 | -0.03 | -1.20 | +11.39 |
| N1 | -129.698 | +0.97 | -1.53 | -23.98 |
| N2 | -128.463 | -0.26 | -1.64 | -48.35 |
| N3 | -128.523 | -0.20 | -0.81 | -46.04 |
| N4 | -128.491 | -0.24 | -1.23 | -55.46 |
| N5 | -128.515 | -0.21 | -0.96 | -57.86 |
| N6 | -128.562 | -0.16 | -1.11 | -57.83 |
| N7 | -128.464 | -0.26 | -1.34 | -57.57 |
| N8 | -129.890 | +1.16 | +4.79 | -10.49 |
| N9 | -128.418 | -0.31 | -1.16 | -28.31 |
| N10 | -128.518 | -0.21 | -0.93 | -37.38 |
| N11 | -128.645 | -0.08 | -0.80 | -4.63 |
| N12 | -128.548 | -0.18 | -0.68 | -24.05 |
| N13 | -128.546 | -0.18 | -1.68 | -39.64 |
| N14 | -128.411 | -0.32 | -1.78 | -44.66 |
| N15 | -128.520 | -0.21 | -1.81 | -20.37 |
| N16 | -128.642 | -0.08 | -1.06 | -3.29 |
| N17 | -128.460 | -0.27 | -1.52 | -51.94 |
| N18 | -128.562 | -0.17 | -1.38 | -52.62 |
| N19 | -128.516 | -0.21 | -1.65 | -40.85 |
| N20 | -129.715 | +0.99 | -1.91 | -29.31 |
| N21 | -128.472 | -0.26 | -0.72 | -48.03 |
| N22 | -128.510 | -0.22 | -1.09 | -50.86 |
| N23 | -128.490 | -0.24 | -1.37 | -44.28 |
| N24 | -129.875 | +1.15 | +4.36 | -2.76 |
| Cl1 | -154.297 | +0.19 | +9.82 | +38.28 |
| Cl2 | -154.308 | +0.20 | +9.91 | +62.43 |
| Cl3 | -153.695 | -0.41 | +6.32 | +7.52 |
| Cl4 | -153.587 | -0.52 | +6.14 | -4.07 |
| Cl5 | -153.595 | -0.51 | +6.16 | +5.75 |
| Cl6 | -153.628 | -0.48 | +6.30 | -25.35 |
| Cl7 | -153.640 | -0.46 | +6.42 | +1.33 |
| Cl8 | -154.534 | +0.43 | +9.28 | +21.18 |
| Cl9 | -154.845 | +0.74 | +9.73 | +21.78 |
| Cl10 | -154.552 | +0.45 | +9.42 | +24.14 |
| Cl11 | -153.706 | -0.40 | +6.37 | +14.24 |
| Cl12 | -154.857 | +0.75 | +9.81 | +42.78 |

The Madelung potentials are Ewald sums over point charges at the other nuclei. A higher one binds electrons more tightly, but it leaves out the atom's own charge and the shapes of its neighbours, so it need not follow small shifts. Their energy, E = ½ Σ qV, is -2.22 eV per atom with the Bader charges and 21.10 with the nominal ones.

## Optical properties of Zr5Se4Xe12N24Cl12 in polymorph S2

It is one ordered structure, in space group P1.

#### Set-up

The cell has 57 atoms, and these vectors in Å, which fix the axes x, y and z and all fractional coordinates: a₁ = (10.4733, -0.0059, 0.0244); a₂ = (0.9272, 13.1639, -0.0301); a₃ = (1.0006, 2.9920, 13.1074). The ground state is that of r²SCAN+rVV10 in VASP, at 600 eV on a 2×2×2 mesh, with 384 valence electrons.

```
       N       E                     dE             d eps       ncg     rms          rms(c)
DAV:   1    -0.784994179225E+03   -0.78499E+03   -0.12409E+01  4620   0.124E+01    0.393E+00
DAV:   2    -0.784675607505E+03    0.31857E+00   -0.81215E-01  5460   0.285E+00    0.235E+00
DAV:   3    -0.784674129382E+03    0.14781E-02   -0.17531E-01  5610   0.104E+00    0.126E+00
DAV:   4    -0.784672411072E+03    0.17183E-02   -0.35881E-02  6285   0.512E-01    0.289E-01
DAV:   5    -0.784671926570E+03    0.48450E-03   -0.88907E-03  5610   0.216E-01    0.137E-01
DAV:   6    -0.784671624945E+03    0.30162E-03   -0.12633E-03  5745   0.964E-02    0.803E-02
DAV:   7    -0.784671265756E+03    0.35919E-03   -0.39606E-04  5430   0.742E-02    0.189E-02
DAV:   8    -0.784671208368E+03    0.57387E-04   -0.31552E-04  4920   0.372E-02    0.206E-02
DAV:   9    -0.784671176887E+03    0.31481E-04   -0.75722E-05  4575   0.277E-02    0.939E-03
DAV:  10    -0.784671146441E+03    0.30446E-04   -0.39863E-05  3825   0.302E-02    0.628E-03
DAV:  11    -0.784671151053E+03   -0.46116E-05   -0.74662E-05  3540   0.178E-02
   1 F= -.78467115E+03 E0= -.78467115E+03  d E =-.872187E-24
```

Its density was then held while many empty bands were found on other meshes. ε₂ is the sum of the squared dipoles of all the vertical transitions at each energy, integrated by tetrahedra, and ε₁ follows from it by the Kramers–Kronig relation. This treats electrons and holes as independent, so it has no excitons, no local fields and no transitions that need a phonon. These are the optical run's main settings.

```
ENCUT = 600
NBANDS = 682
ISMEAR = -5
SIGMA = 0.03
METAGGA = R2SCAN
LUSE_VDW = True
BPARAM = 11.95
CPARAM = 0.0093
ICHARG = 11
LOPTICS = True
OMEGAMAX = 120
NEDOS = 12001
CSHIFT = 1e-06
```

#### Convergence

On the 2×2×2 mesh VASP's real part begins with the static tensor:

```
  frequency dependent      REAL DIELECTRIC FUNCTION (independent particle, no local field effects) density-density
     E(ev)        X           Y           Z          XY          YZ          ZX
    0.000000    3.252032    3.032644    3.002944    0.089970   -0.091264    0.024741
```

On the 3×2×2 mesh VASP's real part begins with the static tensor:

```
  frequency dependent      REAL DIELECTRIC FUNCTION (independent particle, no local field effects) density-density
     E(ev)        X           Y           Z          XY          YZ          ZX
    0.000000    3.314292    3.078991    3.041539    0.100652   -0.101602    0.026579
```

| Mesh | Distinct points | Bands | Complete to (eV) | Least direct gap (eV) | ε₁(0) along x | Along y | Along z | Mean |
| --- | --- | --- | --- | --- | --- | --- | --- | --- |
| 2×2×2 | 8 | 720 | 25.22 | 2.134 | 3.252 | 3.033 | 3.003 | 3.096 |
| 3×2×2 | 8 | 720 | 25.19 | 2.173 | 3.314 | 3.079 | 3.042 | 3.145 |

A run is complete up to its top band's lowest level, measured from the valence top. VASP rounds the number of bands up to suit its processors, so two meshes can have unlike numbers. The finer mesh is the one used from here on. As a check, the static limit was also summed directly from the dipoles at the mesh's points, as ε = 1 + (8π e²/V) Σ w r²/ΔE, where r² is the squared dipole as a mean over x, y and z, with e² = 14.400 eV Å, V = 1807.86 Å³ and w each point's weight with its spins. That gives 3.089, against 3.145 from VASP. Up to 23 eV, where both runs are complete, this sum is 3.041 on the coarser mesh and 3.040 on the finer. The table shows how this sum and the oscillator strengths build up with the transitions' energy.

| Up to (eV) | ε₁(0) so far | Electrons' worth of strength |
| --- | --- | --- |
| 3 | 1.114 | 1.07 |
| 4 | 1.279 | 3.78 |
| 5 | 1.473 | 9.01 |
| 6 | 1.638 | 15.62 |
| 7 | 1.780 | 23.45 |
| 8 | 1.888 | 31.35 |
| 9 | 2.002 | 42.12 |
| 10 | 2.182 | 63.69 |
| 12 | 2.574 | 124.02 |
| 14 | 2.805 | 174.23 |
| 16 | 2.913 | 205.61 |
| 18 | 2.971 | 227.80 |
| 20 | 3.008 | 245.10 |
| 22 | 3.032 | 258.45 |
| 24 | 3.047 | 268.89 |
| 26 | 3.058 | 278.30 |
| 28 | 3.066 | 285.48 |
| 30 | 3.070 | 290.32 |
| all | 3.089 | 317.96 |

A complete set of bands would give about the cell's 384 electrons, so 66 are missing, all in transitions above 25.19 eV. One electron's strength at the energy ΔE adds (4π e² ħ²/mV)/ΔE² = 0.76 eV²/ΔE² to the static permittivity. So the permittivity here is too low, by at most 66 × 0.76/25.19² = 0.08, and by less as far as those transitions lie higher.

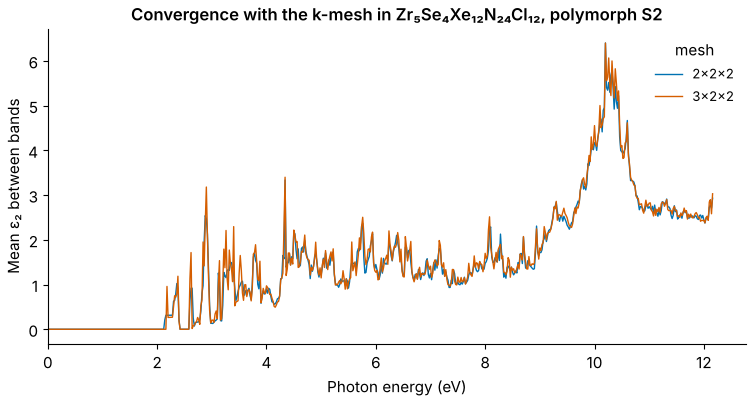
The mean ε₂ of transitions between bands on each k-mesh, as calculated, with no shift and no further smoothing.

#### The gap

The band edges were sought on the finer mesh and in a further run at the held density, at Γ and at the band edges' own points. These are VASP's levels in eV round the gap, where the edges and the least direct gap lie.

```
 k-point     2 :       0.3333    0.0000    0.0000
  band No.  band energies     occupation
    191      -1.7912      2.00000
    192      -1.6571      2.00000
    193       0.5164      0.00000
    194       0.9619      0.00000
 k-point     3 :       0.3333    0.0000    0.5000
  band No.  band energies     occupation
    191      -1.7910      2.00000
    192      -1.6615      2.00000
    193       0.5155      0.00000
    194       0.9619      0.00000
 k-point     1 :       0.3333    0.5000    0.0000
  band No.  band energies     occupation
    191      -1.7916      2.00000
    192      -1.6572      2.00000
    193       0.5160      0.00000
    194       0.9517      0.00000
```

So r²SCAN+rVV10 has the valence top at (0.333, 0, 0) and the conduction bottom at (0.333, 0, 0.5), and its gap is 0.5155 − (-1.6571) = 2.173 eV. The least direct gap is 2.173 eV, at (0.333, 0.5, 0).

A semilocal functional tends to make gaps too narrow, so the levels were calculated again in the hybrid HSE06. A gap needs fewer k-points than a spectrum does. It was run at 500 eV on a 2×1×1 mesh, with the band edges' own points added at no weight where the mesh lacks them. r²SCAN was run first with the same settings and no rVV10, to give the starting orbitals and a gap to compare with.

```
 k-point     2 :       0.5000    0.0000    0.0000
  band No.  band energies     occupation
    191      -1.7944      2.00000
    192      -1.6368      2.00000
    193       0.5024      0.00000
    194       1.0237      0.00000
```

Its gap is 0.5024 − (-1.6368) = 2.139 eV, and its least direct gap among these few points 2.139 eV. The hybrid then took these settings and cycles.

```
ENCUT = 500
NBANDS = 216
GGA = PE
LHFCALC = True
HFSCREEN = 0.20787
PRECFOCK = Fast
```

```
       N       E                     dE             d eps       ncg     rms          rms(c)
DAV:   1    -0.391421967290E+03   -0.39142E+03   -0.13179E+01  2072   0.102E+01    0.745E+00
DAV:   2    -0.391516299540E+03   -0.94332E-01   -0.33494E-01  2248   0.175E+00    0.605E+00
DAV:   3    -0.391517423418E+03   -0.11239E-02   -0.38406E-02  2272   0.579E-01    0.466E+00
DAV:   4    -0.391520246641E+03   -0.28232E-02   -0.15381E-02  2136   0.303E-01    0.353E+00
DAV:   5    -0.391523764543E+03   -0.35179E-02   -0.50340E-03  1656   0.195E-01    0.265E+00
DAV:   6    -0.391526875036E+03   -0.31105E-02   -0.27318E-03  1232   0.153E-01    0.198E+00
DAV:   7    -0.391529548418E+03   -0.26734E-02   -0.20471E-03  1120   0.143E-01    0.149E+00
DAV:   8    -0.391531123043E+03   -0.15746E-02   -0.12635E-03  1152   0.135E-01    0.112E+00
DAV:   9    -0.391532222808E+03   -0.10998E-02   -0.93929E-04  1088   0.121E-01    0.837E-01
DAV:  10    -0.391532941764E+03   -0.71896E-03   -0.63473E-04  1088   0.108E-01    0.628E-01
DAV:  11    -0.391533407773E+03   -0.46601E-03   -0.42966E-04  1088   0.887E-02
   1 F= -.39153341E+03 E0= -.39153341E+03  d E =-.183524E-45
```

These are its levels at every point that was run.

```
 k-point     1 :       0.0000    0.0000    0.0000
  band No.  band energies     occupation
    191      -2.0994      2.00000
    192      -2.0429      2.00000
    193       0.8367      0.00000
    194       1.1859      0.00000
 k-point     2 :       0.5000    0.0000    0.0000
  band No.  band energies     occupation
    191      -2.1681      2.00000
    192      -1.9817      2.00000
    193       0.7238      0.00000
    194       1.3061      0.00000
 k-point     3 :       0.3333    0.0000    0.0000
  band No.  band energies     occupation
    191      -2.1515      2.00000
    192      -1.9947      2.00000
    193       0.7517      0.00000
    194       1.2552      0.00000
 k-point     4 :       0.3333    0.0000    0.5000
  band No.  band energies     occupation
    191      -2.1520      2.00000
    192      -1.9987      2.00000
    193       0.7508      0.00000
    194       1.2551      0.00000
```

The valence top lies at (0.5, 0, 0) and the conduction bottom at (0.5, 0, 0), so the gap is 0.7238 − (-1.9817) = 2.705 eV. Among these points the least direct gap is 2.705 eV, at (0.5, 0, 0). At the same settings the hybrid thus changes the gap by +0.566 eV. Those settings, with no rVV10, a lower cutoff and fewer points, take the gap from r²SCAN+rVV10's 2.173 to 2.139 eV, which no error bar here covers. Against the gap of the spectrum's own bands, HSE06's lies 2.7055 − 2.1726 = 0.5329 eV higher. Moving all their empty levels up by that puts their least direct gap at 2.173 + 0.533 = 2.71 eV.

For an error bar both were run again on a 1×1×1 mesh. First r²SCAN, then HSE06:

```
 k-point     2 :       0.3333    0.0000    0.0000
  band No.  band energies     occupation
    191      -1.7835      2.00000
    192      -1.6520      2.00000
    193       0.5263      0.00000
    194       0.9741      0.00000
 k-point     3 :       0.3333    0.0000    0.5000
  band No.  band energies     occupation
    191      -1.7834      2.00000
    192      -1.6561      2.00000
    193       0.5256      0.00000
    194       0.9742      0.00000
```

```
 k-point     2 :       0.3333    0.0000    0.0000
  band No.  band energies     occupation
    191      -2.1539      2.00000
    192      -1.9953      2.00000
    193       0.7432      0.00000
    194       1.2549      0.00000
 k-point     3 :       0.3333    0.0000    0.5000
  band No.  band energies     occupation
    191      -2.1545      2.00000
    192      -1.9994      2.00000
    193       0.7423      0.00000
    194       1.2548      0.00000
```

Here the gaps are 0.5256 − (-1.6520) = 2.178 eV and 0.7423 − (-1.9953) = 2.738 eV, so the hybrid's change is +0.560 eV. HSE06's gaps on the two meshes differ by |2.7055 − 2.7376| = 0.0321 eV.

Heavy atoms' orbitals make up part of the band edges, so r²SCAN was also run with spinors and spin–orbit coupling, self-consistently on a 1×1×1 mesh with the band edges' own points added. Without the coupling it gave edges that are already printed above. These are the edges with it, where each level holds one electron.

```
 k-point     2 :       0.3333    0.0000    0.0000
  band No.  band energies     occupation
    381      -1.7784      1.00000
    382      -1.7607      1.00000
    383      -1.6116      1.00000
    384      -1.6074      1.00000
    385       0.5298      0.00000
    386       0.5301      0.00000
    387       0.9772      0.00000
    388       0.9778      0.00000
 k-point     3 :       0.3333    0.0000    0.5000
  band No.  band energies     occupation
    381      -1.7776      1.00000
    382      -1.7612      1.00000
    383      -1.6190      1.00000
    384      -1.6138      1.00000
    385       0.5291      0.00000
    386       0.5294      0.00000
    387       0.9772      0.00000
    388       0.9778      0.00000
```

The gap goes from 0.5256 − (-1.6520) = 2.178 eV to 0.5291 − (-1.6074) = 2.136 eV, a change of -0.041 eV. Added to HSE06's gap, that gives 2.66 eV. The spectrum below leaves the coupling out.

#### Which transitions are allowed

A transition's oscillator strength along an axis is f = ΔE |r|² / (ħ²/2m), with r the dipole between its two states, read from VASP's file WAVEDER. It is added up over degenerate levels, for one spin. ħ²/2m is 3.810 eV Å². Here and below, physical constants are CODATA's. V1 is the highest filled band and C1 the lowest empty one. Here a transition counts as allowed if f reaches 0.05 along some axis, as forbidden if it stays under 0.001, and as weak in between. These are the lowest at the points of the further run, among those from at most the 11 highest filled bands to at most the 7 lowest empty ones, with r²SCAN+rVV10's own energies.

At (0.333, 0.5, 0):

| ΔE (eV) | From | To | r² along x, y, z (Å²) | f along x | f along y | f along z | Kind |
| --- | --- | --- | --- | --- | --- | --- | --- |
| 2.173 | V1 (Se p 74%) | C1 (Zr d 73% and Se p 11%) | 0.0024, 0.0726, 0.1721 | 0.0014 | 0.0414 | 0.0982 | allowed |
| 2.308 | V2 (Se p 65%, Cl p 18% and Zr d 11%) | C1 (Zr d 73% and Se p 11%) | 0.0350, 0.0255, 0.0333 | 0.0212 | 0.0154 | 0.0202 | weak |
| 2.372 | V3 (Se p 73% and Cl p 12%) | C1 (Zr d 73% and Se p 11%) | 0.0457, 0.0739, 0.1046 | 0.0285 | 0.0460 | 0.0651 | allowed |
| 2.609 | V1 (Se p 74%) | C2 (Zr d 85%) | 0.1685, 0.0557, 0.0097 | 0.1154 | 0.0381 | 0.0066 | allowed |
| 2.743 | V2 (Se p 65%, Cl p 18% and Zr d 11%) | C2 (Zr d 85%) | 0.0419, 0.0023, 0.0020 | 0.0302 | 0.0016 | 0.0015 | weak |
| 2.806 | V4 (Se p 43%, Xe p 25%, Cl p 18% and Zr d 10%) | C1 (Zr d 73% and Se p 11%) | 0.0944, 0.0057, 0.0027 | 0.0695 | 0.0042 | 0.0020 | allowed |
| 2.807 | V3 (Se p 73% and Cl p 12%) | C2 (Zr d 85%) | 0.1175, 0.0009, 0.0060 | 0.0865 | 0.0007 | 0.0044 | allowed |
| 2.831 | V5 (Se p 44%, Cl p 26% and Xe p 20%) | C1 (Zr d 73% and Se p 11%) | 0.1640, 0.0084, 0.0000 | 0.1218 | 0.0062 | 0.0000 | allowed |
| 2.876 | V6 (Se p 47%, Xe p 19% and Cl p 17%) | C1 (Zr d 73% and Se p 11%) | 0.7093, 0.0328, 0.0103 | 0.5355 | 0.0248 | 0.0078 | allowed |
| 2.879 | V1 (Se p 74%) | C3 (Zr d 80%) | 0.0216, 0.0205, 0.0002 | 0.0163 | 0.0155 | 0.0001 | weak |
| 2.917 | V7 (Se p 46%, Xe p 22%, Cl p 16% and Zr d 11%) | C1 (Zr d 73% and Se p 11%) | 0.2607, 0.0187, 0.0054 | 0.1996 | 0.0143 | 0.0041 | allowed |
| 3.014 | V2 (Se p 65%, Cl p 18% and Zr d 11%) | C3 (Zr d 80%) | 0.0064, 0.0004, 0.0037 | 0.0051 | 0.0003 | 0.0029 | weak |

At (0.333, 0, 0):

| ΔE (eV) | From | To | r² along x, y, z (Å²) | f along x | f along y | f along z | Kind |
| --- | --- | --- | --- | --- | --- | --- | --- |
| 2.173 | V1 (Se p 75%) | C1 (Zr d 73% and Se p 11%) | 0.0022, 0.0704, 0.1673 | 0.0013 | 0.0401 | 0.0954 | allowed |
| 2.308 | V2 (Se p 66%, Cl p 17% and Zr d 11%) | C1 (Zr d 73% and Se p 11%) | 0.0319, 0.0384, 0.0425 | 0.0193 | 0.0233 | 0.0257 | weak |
| 2.366 | V3 (Se p 71% and Cl p 13%) | C1 (Zr d 73% and Se p 11%) | 0.0477, 0.0806, 0.0950 | 0.0296 | 0.0500 | 0.0590 | allowed |
| 2.619 | V1 (Se p 75%) | C2 (Zr d 85%) | 0.1668, 0.0432, 0.0090 | 0.1146 | 0.0297 | 0.0062 | allowed |
| 2.753 | V2 (Se p 66%, Cl p 17% and Zr d 11%) | C2 (Zr d 85%) | 0.0545, 0.0018, 0.0021 | 0.0394 | 0.0013 | 0.0015 | weak |
| 2.802 | V4 (Se p 41%, Xe p 26% and Cl p 24%) | C1 (Zr d 73% and Se p 11%) | 0.0131, 0.0039, 0.0017 | 0.0096 | 0.0029 | 0.0013 | weak |
| 2.811 | V3 (Se p 71% and Cl p 13%) | C2 (Zr d 85%) | 0.1120, 0.0003, 0.0051 | 0.0827 | 0.0003 | 0.0038 | allowed |
| 2.849 | V5 (Se p 51%, Cl p 16%, Xe p 14% and Zr d 11%) | C1 (Zr d 73% and Se p 11%) | 0.5245, 0.0212, 0.0042 | 0.3922 | 0.0158 | 0.0032 | allowed |
| 2.877 | V1 (Se p 75%) | C3 (Zr d 80%) | 0.0226, 0.0183, 0.0002 | 0.0171 | 0.0138 | 0.0002 | weak |
| 2.892 | V6 (Se p 44%, Cl p 21% and Xe p 20%) | C1 (Zr d 73% and Se p 11%) | 0.5073, 0.0228, 0.0068 | 0.3851 | 0.0173 | 0.0051 | allowed |
| 2.907 | V7 (Se p 46%, Cl p 20%, Xe p 18% and Zr d 12%) | C1 (Zr d 73% and Se p 11%) | 0.0946, 0.0092, 0.0007 | 0.0722 | 0.0070 | 0.0005 | allowed |
| 2.985 | V8 (Xe p 57%, Cl p 20% and Se p 18%) | C1 (Zr d 73% and Se p 11%) | 0.1034, 0.0127, 0.0007 | 0.0810 | 0.0099 | 0.0005 | allowed |

At (0.333, 0, 0.5):

| ΔE (eV) | From | To | r² along x, y, z (Å²) | f along x | f along y | f along z | Kind |
| --- | --- | --- | --- | --- | --- | --- | --- |
| 2.177 | V1 (Se p 75%) | C1 (Zr d 73% and Se p 11%) | 0.0027, 0.0697, 0.1569 | 0.0015 | 0.0398 | 0.0896 | allowed |
| 2.306 | V2 (Se p 66%, Cl p 18% and Zr d 11%) | C1 (Zr d 73% and Se p 11%) | 0.0325, 0.0349, 0.0376 | 0.0197 | 0.0211 | 0.0228 | weak |
| 2.364 | V3 (Se p 72% and Cl p 12%) | C1 (Zr d 73% and Se p 11%) | 0.0480, 0.0879, 0.1112 | 0.0298 | 0.0546 | 0.0690 | allowed |
| 2.623 | V1 (Se p 75%) | C2 (Zr d 85%) | 0.1768, 0.0430, 0.0088 | 0.1217 | 0.0296 | 0.0060 | allowed |
| 2.753 | V2 (Se p 66%, Cl p 18% and Zr d 11%) | C2 (Zr d 85%) | 0.0478, 0.0024, 0.0025 | 0.0346 | 0.0018 | 0.0018 | weak |
| 2.811 | V3 (Se p 72% and Cl p 12%) | C2 (Zr d 85%) | 0.1068, 0.0006, 0.0058 | 0.0788 | 0.0005 | 0.0043 | allowed |
| 2.827 | V4 (Se p 52%, Xe p 16%, Cl p 15% and Zr d 12%) | C1 (Zr d 73% and Se p 11%) | 0.0843, 0.0054, 0.0042 | 0.0625 | 0.0040 | 0.0031 | allowed |
| 2.853 | V5 (Se p 50%, Cl p 20% and Xe p 15%) | C1 (Zr d 73% and Se p 11%) | 0.5068, 0.0190, 0.0041 | 0.3794 | 0.0142 | 0.0031 | allowed |
| 2.882 | V1 (Se p 75%) | C3 (Zr d 80%) | 0.0223, 0.0180, 0.0002 | 0.0169 | 0.0136 | 0.0001 | weak |
| 2.892 | V6 (Se p 45%, Cl p 22% and Xe p 18%) | C1 (Zr d 73% and Se p 11%) | 0.5587, 0.0281, 0.0117 | 0.4242 | 0.0213 | 0.0089 | allowed |
| 2.900 | V7 (Se p 37%, Cl p 28% and Xe p 24%) | C1 (Zr d 73% and Se p 11%) | 0.0584, 0.0064, 0.0002 | 0.0444 | 0.0049 | 0.0001 | weak |
| 3.011 | V2 (Se p 66%, Cl p 18% and Zr d 11%) | C3 (Zr d 80%) | 0.0057, 0.0007, 0.0052 | 0.0045 | 0.0006 | 0.0041 | weak |

At Γ:

| ΔE (eV) | From | To | r² along x, y, z (Å²) | f along x | f along y | f along z | Kind |
| --- | --- | --- | --- | --- | --- | --- | --- |
| 2.302 | V1 (Se p 73%) | C1 (Zr d 75% and Se p 11%) | 0.0853, 0.0311, 0.1433 | 0.0515 | 0.0188 | 0.0866 | allowed |
| 2.353 | V2 (Se p 72% and Cl p 13%) | C1 (Zr d 75% and Se p 11%) | 0.0798, 0.1272, 0.1551 | 0.0493 | 0.0786 | 0.0958 | allowed |
| 2.399 | V3 (Se p 67%, Cl p 18% and Zr d 11%) | C1 (Zr d 75% and Se p 11%) | 0.0605, 0.0261, 0.0191 | 0.0381 | 0.0164 | 0.0120 | weak |
| 2.599 | V1 (Se p 73%) | C2 (Zr d 86%) | 0.1535, 0.0431, 0.0035 | 0.1047 | 0.0294 | 0.0024 | allowed |
| 2.650 | V2 (Se p 72% and Cl p 13%) | C2 (Zr d 86%) | 0.0553, 0.0079, 0.0002 | 0.0384 | 0.0055 | 0.0001 | weak |
| 2.696 | V3 (Se p 67%, Cl p 18% and Zr d 11%) | C2 (Zr d 86%) | 0.0481, 0.0000, 0.0007 | 0.0340 | 0.0000 | 0.0005 | weak |
| 2.897 | V4 (Se p 37%, Xe p 31% and Cl p 25%) | C1 (Zr d 75% and Se p 11%) | 0.0726, 0.0202, 0.0022 | 0.0552 | 0.0154 | 0.0017 | allowed |
| 2.932 | V5 (Se p 47%, Xe p 21% and Cl p 14%) | C1 (Zr d 75% and Se p 11%) | 0.6338, 0.0215, 0.0060 | 0.4877 | 0.0166 | 0.0046 | allowed |
| 2.962 | V6 (Se p 47%, Cl p 26% and Xe p 13%) | C1 (Zr d 75% and Se p 11%) | 0.3013, 0.0072, 0.0040 | 0.2343 | 0.0056 | 0.0031 | allowed |
| 3.020 | V7 (Se p 44%, Xe p 22%, Cl p 16% and Zr d 14%) | C1 (Zr d 75% and Se p 11%) | 0.0013, 0.0005, 0.0000 | 0.0011 | 0.0004 | 0.0000 | weak |
| 3.085 | V8 (Xe p 63%, Cl p 18% and Se p 15%) | C1 (Zr d 75% and Se p 11%) | 0.0570, 0.0145, 0.0011 | 0.0462 | 0.0118 | 0.0009 | weak |
| 3.100 | V1 (Se p 73%) | C3 (Zr d 82%) | 0.0013, 0.0001, 0.0000 | 0.0011 | 0.0001 | 0.0000 | weak |

The lowest transition, at (0.333, 0.5, 0), goes from Se p 74% to Zr d 73% and Se p 11%. It is allowed, with f = 0.098 along z.

#### The spectrum

These are rows of VASP's imaginary part, every 0.1 eV and then every 0.5, on the 3×2×2 mesh, from just under the gap, before any shift.

```
  frequency dependent IMAGINARY DIELECTRIC FUNCTION (independent particle, no local field effects) density-density
     E(ev)      X         Y         Z        XY        YZ        ZX
    1.900000    0.000000    0.000000    0.000000    0.000000    0.000000    0.000000
    2.000000    0.000000    0.000000    0.000000    0.000000    0.000000    0.000000
    2.100000    0.000000    0.000000    0.000000    0.000000    0.000000    0.000000
    2.200000    0.108644    0.184328    0.499013   -0.029719   -0.299659    0.083182
    2.300000    0.224161    0.128567    0.458442   -0.109809   -0.238864    0.247535
    2.400000    0.000000    0.000000    0.000000    0.000000    0.000000    0.000000
    2.500000    0.000000    0.000000    0.000000    0.000000    0.000000    0.000000
    2.600000    3.161974    0.969312    0.125059    1.742016    0.340946    0.619266
    2.700000    0.439271    0.029241    0.012654   -0.050786    0.005216   -0.001113
    2.800000    0.334003    0.001872    0.014876   -0.017008    0.004870   -0.050978
    2.900000    8.380207    0.436022    0.134458    1.838580    0.223368    1.021296
    3.000000    0.502077    0.077757    0.025012    0.179924   -0.013932   -0.012793
    3.100000    0.469946    0.057274    0.061325    0.112080   -0.013283   -0.015711
    3.200000    0.505283    0.116483    0.319258    0.104578   -0.062661   -0.070900
    3.300000    1.584324    0.492668    0.494366    0.361895   -0.252334    0.306650
    3.400000    6.169997    3.442459    1.950784    4.256105   -2.460571   -3.011937
    3.500000    1.925527    2.711983    0.751840    1.670039   -1.140555   -0.946377
    3.600000    1.361587    0.612626    0.944831   -0.461660   -0.067814    0.614692
    3.700000    0.878193    0.416387    0.741200   -0.154452   -0.122110    0.399782
    3.800000    0.827901    2.734884    1.855781    0.543593   -1.767924   -0.248305
    3.900000    0.542742    0.677184    0.537377   -0.085722   -0.130247    0.151952
    4.000000    0.779764    1.121373    1.277748   -0.091225   -0.032999   -0.259549
    4.100000    0.692577    0.901336    0.532295   -0.096880   -0.077833   -0.038161
    4.200000    0.390119    1.075955    0.378404    0.009906   -0.105307    0.059169
    4.300000    1.040247    1.717698    1.129500   -0.246059    0.415792   -0.200661
    4.400000    1.331920    2.180644    1.489725    0.880572    0.274913    0.023288
    4.500000    2.907398    2.797168    2.947455   -0.272476    0.356464   -0.844808
    4.600000    1.635054    1.038548    1.456799    0.113454    0.230720    0.165570
    4.700000    2.785895    1.236528    2.446037    0.333127    0.103265   -0.415519
    4.800000    1.209990    0.978295    1.260712    0.131764   -0.011773   -0.246726
    4.900000    3.565247    1.040291    1.794053    0.393264   -0.374125    0.196955
    5.000000    1.028464    0.919352    0.998434   -0.115096   -0.046190    0.084066
    5.100000    1.915576    1.773226    1.165295   -0.160271    0.125028   -0.001198
    5.200000    1.784287    1.237367    0.971341   -0.125753    0.298840   -0.164892
    5.300000    0.929540    1.031031    0.927763   -0.246765    0.146275   -0.199087
    5.400000    2.130908    0.999831    1.362467    0.552197   -0.225901   -0.876174
    5.500000    1.101601    1.158978    1.420355   -0.007428   -0.287374   -0.059593
    5.600000    1.253747    1.191602    1.280743   -0.358734   -0.579251    0.348310
    5.700000    2.665326    1.885644    1.854016    0.022155   -0.931678    0.363599
    5.800000    1.918853    1.786299    1.732564    0.192937    0.146805    0.106783
    5.900000    1.766525    1.675620    1.993103    0.271452   -0.160075    0.309369
    6.000000    1.798440    0.923979    1.080401    0.502794   -0.259762   -0.277413
    6.100000    2.483039    1.362631    1.720143    0.143089    0.200051    0.668138
    6.200000    1.430213    2.623692    1.733540    0.026947    0.489594    0.067296
    6.300000    0.831208    1.986632    1.311325   -0.206261    0.216953    0.218754
    6.400000    1.623067    2.868645    1.851727   -0.339246    0.164514   -0.019865
    6.500000    1.141166    1.280032    1.084405   -0.058351   -0.193188   -0.045202
    6.600000    0.882224    2.897045    1.799633   -0.135120    0.329693   -0.015357
    6.700000    0.687966    1.168428    1.131061   -0.048570    0.009054    0.045242
    6.800000    0.926667    2.061502    1.440023   -0.146348    0.085964    0.110651
    6.900000    1.069381    1.497861    1.308557    0.017641    0.102497   -0.198972
    7.000000    0.996103    1.818986    2.251722    0.048048   -0.405469   -0.472267
    7.100000    1.182947    1.245795    2.134114   -0.264312   -0.513541    0.371754
    7.200000    1.242153    1.226051    1.512287   -0.195493   -0.523739    0.373820
    7.300000    1.239651    0.975079    1.364964   -0.112070   -0.288017    0.195702
    7.400000    1.311192    1.162573    2.263633   -0.071454   -0.312026    0.719454
    7.500000    1.052498    1.157180    1.758602    0.108229   -0.070096    0.128359
    7.600000    1.205443    0.887927    1.105869    0.165036   -0.123112   -0.162211
    7.700000    2.071743    1.372494    1.943651    0.373481   -0.503172   -0.657616
    7.800000    2.164590    1.602169    2.057007    0.073443   -0.021844   -0.482056
    7.900000    1.695159    1.596044    1.395302   -0.000962    0.025205   -0.295230
    8.000000    2.407970    1.238104    1.749533    0.111440    0.134260    0.334787
    8.100000    2.111228    1.252502    1.888161   -0.013253    0.030060    0.527555
    8.200000    2.026179    1.679985    2.235858   -0.194817   -0.090725   -0.261273
    8.300000    1.511443    1.860934    1.576972    0.082950    0.505866   -0.484931
    8.400000    0.822489    1.529099    1.354493   -0.015156    0.110076   -0.254655
    8.500000    0.844910    1.576777    1.342958   -0.226206    0.342047   -0.102410
    8.600000    0.893382    1.683476    1.637910   -0.043953    0.319110   -0.048645
    8.700000    1.252145    3.644740    2.166733   -0.668562    1.367841   -0.258794
    8.800000    1.128993    1.776706    1.331879    0.081614    0.149262    0.030138
    8.900000    1.171903    1.688447    1.409612   -0.071915    0.109182    0.055779
    9.000000    1.475471    2.046462    2.235249   -0.293962   -0.418877    0.093235
    9.100000    1.767520    2.339946    2.144882    0.023134    0.119803   -0.080743
    9.200000    1.991997    2.441704    2.249192    0.036197   -0.210541   -0.025765
    9.300000    3.151233    3.125576    3.286321    0.767345   -0.691507   -0.802240
    9.400000    2.335998    2.738817    2.530608    0.029845   -0.228689   -0.279363
    9.500000    2.370069    2.529774    2.361725    0.233428    0.180014   -0.102520
    9.600000    2.124107    2.475634    2.438299    0.127988   -0.051412   -0.002026
    9.700000    2.348166    2.599365    2.847671   -0.065003    0.176031    0.038479
    9.800000    3.190664    3.889204    2.799054   -0.251381    0.078111    0.164591
    9.900000    3.613066    4.038677    3.675552   -0.462534    0.045192    0.077141
   10.000000    4.204792    5.275052    5.125903   -0.130261   -0.371771   -0.104539
   10.100000    4.795873    7.216935    4.940095   -0.490983    1.178340    0.326666
   10.200000    4.225431    8.979435    7.631407   -0.238986   -2.358326    0.932144
   10.300000    3.724439    4.358158    4.579596    0.622842   -0.795242   -0.086572
   10.400000    5.229743    6.091009    5.189474    0.349437   -0.732027   -0.061471
   10.500000    4.248683    4.730268    4.242668   -0.124782   -0.728432   -0.020344
   10.600000    4.528798    5.893380    4.785162    0.682007   -0.957360   -0.579726
   10.700000    2.962404    3.451951    3.270209   -0.121839   -0.378856    0.071837
   10.800000    3.135619    2.933482    3.038801   -0.220714   -0.201777    0.002004
   10.900000    2.723915    2.415778    2.553623    0.217090   -0.116744   -0.045431
   11.000000    2.826609    2.409422    2.794738   -0.072462   -0.058067   -0.012987
   11.100000    2.750252    2.970817    2.696664    0.087469   -0.091834    0.109749
   11.200000    2.491332    2.508507    2.651095   -0.016237    0.004524   -0.050539
   11.300000    2.890396    2.580630    2.919589    0.215176   -0.028855   -0.054377
   11.400000    2.894199    2.451044    2.798960    0.241720   -0.002564   -0.113210
   11.500000    2.685457    2.656466    2.587938    0.165372    0.126818    0.100160
   11.600000    2.433728    2.382883    2.555849   -0.057779   -0.022841    0.043660
   11.700000    2.480602    2.221930    2.496298    0.084424   -0.051059   -0.003948
   11.800000    2.390931    2.668659    2.418625    0.078963    0.094548    0.024099
   11.900000    2.628417    2.441676    2.433067   -0.031675    0.046696   -0.124200
   12.000000    2.457783    2.569672    2.284967   -0.042185    0.036346   -0.090628
   12.100000    2.566414    2.543898    2.885274   -0.083398    0.202931   -0.073060
   12.500000    3.528200    2.958476    3.520793   -0.059805    0.213292   -0.125217
   13.000000    1.783317    1.801470    2.068218   -0.110887    0.216019   -0.187818
   13.500000    1.666372    1.617529    1.684332   -0.040099   -0.028351   -0.057923
   14.000000    1.618626    1.446382    1.548571   -0.019699    0.076761    0.036696
   14.500000    1.639884    1.523661    1.365243   -0.091900    0.092115   -0.026991
   15.000000    1.302484    1.286775    1.274425   -0.067741    0.076150   -0.055155
   15.500000    1.161864    1.050586    1.089555    0.020938   -0.011414    0.016816
   16.000000    0.856106    0.951218    0.888699   -0.010177    0.015590    0.034721
   16.500000    0.812649    0.854796    0.860071    0.022966   -0.059984    0.005644
   17.000000    0.746377    0.762630    0.750137    0.026347    0.022596   -0.002619
   17.500000    0.662423    0.731972    0.702940   -0.012489   -0.004636   -0.016209
   18.000000    0.609860    0.587179    0.684737    0.010335   -0.024224   -0.010510
   18.500000    0.625511    0.598187    0.623049   -0.001160   -0.003016   -0.033961
   19.000000    0.525345    0.551331    0.593735    0.013972    0.010860    0.018063
   19.500000    0.487674    0.497486    0.511381    0.021501    0.006265    0.023009
   20.000000    0.435865    0.436111    0.445580    0.013921   -0.014781    0.011780
   20.500000    0.402970    0.444952    0.425850    0.020044   -0.004164   -0.007948
   21.000000    0.414818    0.402965    0.427246    0.025351   -0.019070   -0.004654
   21.500000    0.350028    0.348647    0.366772    0.006060   -0.010056    0.000692
   22.000000    0.304856    0.299248    0.304344   -0.003522   -0.007033   -0.013123
   22.500000    0.274136    0.276248    0.289022   -0.000862   -0.012298   -0.007800
   23.000000    0.281535    0.287519    0.294455   -0.007750   -0.004838    0.002180
   23.500000    0.263148    0.243723    0.254734   -0.013225    0.003078    0.006032
   24.000000    0.250754    0.261996    0.248857   -0.005720   -0.006005    0.002364
```

Every transition under 30 eV was moved up by the 0.533 eV that brings the gap to HSE06's, with its dipole kept, and ε₁ was found again. That takes the mean static permittivity from 3.14 to 2.99, with principal values from 2.82 to 3.17.

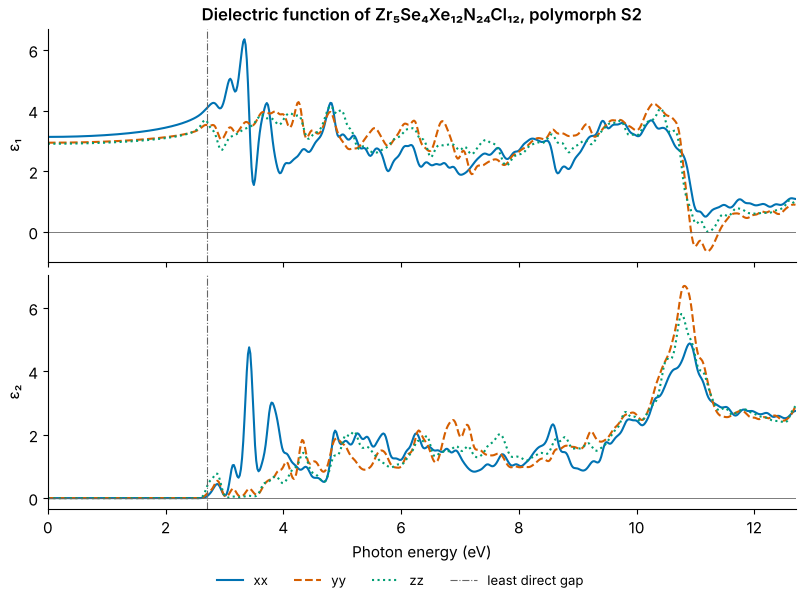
The real (top) and imaginary (bottom) diagonal parts of the dielectric tensor from independent transitions in r²SCAN+rVV10, moved up by 0.53 eV to HSE06's gap, smoothed by 0.05 eV.

The table gives the tensor that results, in the axes above, each value as a mean over 0.02 eV. The complex index is n + ik = √ε, the absorption coefficient is α = 4πk/λ, and the reflectance face on is |(√ε − 1)/(√ε + 1)|². In the table n, k and α are those of the mean of the tensor's diagonal, and R is the mean over its three principal polarisations.

| Energy (eV) | ε₁ xx | ε₁ yy | ε₁ zz | ε₁ xy | ε₁ xz | ε₁ yz | ε₂ xx | ε₂ yy | ε₂ zz | ε₂ xy | ε₂ xz | ε₂ yz | n | k | α (1/µm) | R (%) |
| --- | --- | --- | --- | --- | --- | --- | --- | --- | --- | --- | --- | --- | --- | --- | --- | --- |
| 0.0 | 3.13 | 2.94 | 2.91 | 0.08 | 0.02 | -0.09 | 0.00 | 0.00 | 0.00 | 0.00 | 0.00 | 0.00 | 1.730 | 0.000 | 0.00 | 7.2 |
| 0.5 | 3.15 | 2.95 | 2.92 | 0.09 | 0.02 | -0.09 | 0.00 | 0.00 | 0.00 | 0.00 | 0.00 | 0.00 | 1.734 | 0.000 | 0.00 | 7.2 |
| 1.0 | 3.19 | 2.98 | 2.94 | 0.09 | 0.02 | -0.09 | 0.00 | 0.00 | 0.00 | 0.00 | 0.00 | 0.00 | 1.743 | 0.000 | 0.00 | 7.3 |
| 1.5 | 3.28 | 3.03 | 3.00 | 0.10 | 0.03 | -0.11 | 0.00 | 0.00 | 0.00 | 0.00 | 0.00 | 0.00 | 1.762 | 0.000 | 0.00 | 7.6 |
| 1.8 | 3.36 | 3.08 | 3.05 | 0.12 | 0.03 | -0.12 | 0.00 | 0.00 | 0.00 | 0.00 | 0.00 | 0.00 | 1.779 | 0.000 | 0.00 | 7.8 |
| 1.9 | 3.40 | 3.10 | 3.07 | 0.12 | 0.03 | -0.12 | 0.00 | 0.00 | 0.00 | 0.00 | 0.00 | 0.00 | 1.786 | 0.000 | 0.00 | 7.9 |
| 2.0 | 3.44 | 3.12 | 3.09 | 0.13 | 0.04 | -0.13 | 0.00 | 0.00 | 0.00 | 0.00 | 0.00 | 0.00 | 1.794 | 0.000 | 0.00 | 8.1 |
| 2.1 | 3.48 | 3.15 | 3.12 | 0.13 | 0.04 | -0.14 | 0.00 | 0.00 | 0.00 | 0.00 | 0.00 | 0.00 | 1.803 | 0.000 | 0.00 | 8.2 |
| 2.2 | 3.53 | 3.18 | 3.15 | 0.14 | 0.04 | -0.15 | 0.00 | 0.00 | 0.00 | 0.00 | 0.00 | 0.00 | 1.813 | 0.000 | 0.00 | 8.3 |
| 2.3 | 3.59 | 3.21 | 3.19 | 0.15 | 0.05 | -0.17 | 0.00 | 0.00 | 0.00 | 0.00 | 0.00 | 0.00 | 1.826 | 0.000 | 0.00 | 8.5 |
| 2.4 | 3.67 | 3.25 | 3.25 | 0.16 | 0.05 | -0.19 | 0.00 | 0.00 | 0.00 | 0.00 | 0.00 | 0.00 | 1.841 | 0.000 | 0.00 | 8.7 |
| 2.5 | 3.76 | 3.31 | 3.33 | 0.18 | 0.06 | -0.23 | 0.00 | 0.00 | 0.00 | 0.00 | 0.00 | 0.00 | 1.861 | 0.000 | 0.00 | 9.0 |
| 2.6 | 3.88 | 3.40 | 3.47 | 0.20 | 0.07 | -0.32 | 0.00 | 0.00 | 0.00 | 0.00 | 0.00 | 0.00 | 1.893 | 0.000 | 0.00 | 9.5 |
| 2.7 | 4.11 | 3.76 | 4.22 | 0.23 | 0.09 | -0.79 | 0.00 | 0.00 | 0.00 | 0.00 | 0.00 | 0.00 | 2.007 | 0.000 | 0.00 | 11.1 |
| 2.8 | 4.30 | 3.56 | 3.40 | 0.31 | 0.03 | -0.32 | 0.19 | 0.15 | 0.47 | -0.08 | 0.19 | -0.26 | 1.939 | 0.069 | 1.96 | 10.3 |
| 2.9 | 4.14 | 3.15 | 2.82 | 0.02 | 0.39 | 0.22 | 0.70 | 0.91 | 1.19 | -0.29 | 0.38 | -1.04 | 1.853 | 0.252 | 7.40 | 10.4 |
| 3.0 | 4.34 | 3.20 | 2.89 | 0.40 | 0.09 | 0.25 | 0.00 | 0.00 | 0.00 | 0.00 | 0.00 | 0.00 | 1.864 | 0.000 | 0.00 | 9.0 |
| 3.1 | 5.66 | 3.65 | 3.16 | 0.92 | 0.31 | 0.19 | 0.00 | 0.00 | 0.00 | 0.00 | 0.00 | 0.00 | 2.039 | 0.000 | 0.01 | 11.3 |
| 3.2 | 4.42 | 3.20 | 3.21 | -0.06 | -0.08 | -0.09 | 0.20 | 0.03 | 0.00 | -0.06 | 0.01 | 0.00 | 1.900 | 0.021 | 0.69 | 9.6 |
| 3.3 | 5.87 | 3.49 | 3.35 | 0.52 | 0.09 | -0.06 | 0.50 | 0.01 | 0.02 | -0.01 | -0.03 | 0.01 | 2.059 | 0.043 | 1.44 | 11.7 |
| 3.4 | 6.22 | 3.75 | 3.46 | 0.83 | 0.41 | -0.08 | 4.85 | 0.35 | 0.06 | 1.16 | 0.50 | 0.12 | 2.155 | 0.407 | 14.03 | 14.8 |
| 3.5 | 0.46 | 3.48 | 3.54 | -0.60 | -0.41 | -0.32 | 0.88 | 0.07 | 0.02 | 0.20 | 0.10 | 0.02 | 1.583 | 0.102 | 3.61 | 10.1 |
| 3.6 | 3.55 | 3.86 | 3.85 | -0.12 | -0.01 | -0.42 | 0.93 | 0.07 | 0.10 | 0.12 | -0.11 | -0.01 | 1.940 | 0.094 | 3.44 | 10.5 |
| 3.7 | 3.94 | 3.74 | 3.43 | 0.97 | -0.75 | 0.03 | 0.38 | 0.09 | 0.18 | 0.11 | -0.13 | -0.11 | 1.925 | 0.057 | 2.14 | 9.8 |
| 3.8 | 2.52 | 3.85 | 3.65 | 0.19 | -0.17 | -0.15 | 4.23 | 0.52 | 0.73 | 0.37 | 0.96 | -0.16 | 1.890 | 0.484 | 18.62 | 14.3 |
| 3.9 | 2.10 | 4.10 | 3.58 | 0.11 | -0.90 | -0.37 | 2.38 | 0.80 | 0.58 | 1.08 | -0.52 | -0.51 | 1.838 | 0.341 | 13.47 | 10.7 |
| 4.0 | 2.34 | 4.20 | 3.76 | -0.42 | -0.06 | -0.03 | 1.03 | 0.57 | 0.29 | 0.35 | -0.25 | -0.24 | 1.861 | 0.169 | 6.84 | 9.7 |
| 4.1 | 1.98 | 3.14 | 3.91 | -0.77 | 0.79 | 0.28 | 0.97 | 0.82 | 0.46 | -0.17 | 0.01 | -0.08 | 1.748 | 0.215 | 8.94 | 8.4 |
| 4.2 | 2.50 | 3.92 | 3.77 | -0.15 | 0.00 | -0.26 | 1.17 | 0.42 | 0.99 | -0.15 | 0.71 | -0.03 | 1.857 | 0.232 | 9.86 | 9.8 |
| 4.3 | 2.66 | 4.62 | 4.07 | -0.01 | -0.33 | -0.51 | 0.84 | 2.50 | 1.73 | 0.57 | -0.39 | -1.48 | 1.990 | 0.424 | 18.50 | 12.7 |
| 4.4 | 2.76 | 3.01 | 3.07 | -0.30 | 0.15 | 0.93 | 1.40 | 0.93 | 1.40 | 0.36 | 0.62 | 0.02 | 1.753 | 0.354 | 15.77 | 9.3 |
| 4.5 | 2.83 | 3.39 | 3.26 | -0.27 | -0.41 | 0.42 | 0.59 | 1.25 | 0.61 | -0.02 | 0.14 | 0.05 | 1.793 | 0.228 | 10.40 | 8.6 |
| 4.6 | 3.09 | 3.13 | 3.29 | -0.22 | -0.19 | 0.32 | 0.70 | 0.99 | 0.64 | -0.12 | -0.07 | 0.12 | 1.793 | 0.217 | 10.14 | 8.6 |
| 4.7 | 3.46 | 3.63 | 3.70 | 0.05 | -0.20 | 0.29 | 0.40 | 0.66 | 0.47 | -0.13 | 0.04 | -0.02 | 1.901 | 0.134 | 6.39 | 9.8 |
| 4.8 | 4.36 | 4.17 | 4.30 | 0.14 | -0.49 | 0.31 | 0.87 | 1.36 | 1.12 | -0.06 | -0.14 | 0.49 | 2.085 | 0.268 | 13.05 | 13.0 |
| 4.9 | 2.13 | 3.23 | 3.53 | -0.22 | 0.35 | 0.03 | 1.24 | 1.61 | 0.90 | 0.26 | -0.21 | 0.18 | 1.759 | 0.356 | 17.69 | 9.5 |
| 5.0 | 3.38 | 3.05 | 4.23 | -0.43 | 0.14 | 0.11 | 1.56 | 1.34 | 1.72 | 0.04 | -0.17 | 0.58 | 1.927 | 0.400 | 20.27 | 11.7 |
| 5.1 | 2.91 | 2.45 | 3.00 | -0.05 | 0.34 | -0.25 | 1.90 | 1.57 | 1.80 | 0.05 | -0.08 | 0.31 | 1.744 | 0.503 | 26.02 | 10.5 |
| 5.2 | 3.55 | 2.78 | 3.15 | -0.05 | -0.39 | -0.25 | 1.58 | 1.23 | 2.51 | 0.13 | 0.03 | 0.23 | 1.842 | 0.481 | 25.36 | 11.5 |
| 5.3 | 2.55 | 2.88 | 2.67 | -0.20 | 0.13 | -0.30 | 2.11 | 0.93 | 1.62 | 0.00 | -0.37 | 0.05 | 1.705 | 0.456 | 24.48 | 9.7 |
| 5.4 | 3.07 | 3.18 | 3.02 | -0.20 | 0.35 | -0.35 | 1.77 | 0.88 | 1.74 | 0.08 | -0.20 | -0.20 | 1.803 | 0.405 | 22.17 | 10.3 |
| 5.5 | 2.39 | 3.38 | 2.68 | -0.41 | 0.28 | 0.04 | 1.40 | 0.91 | 1.50 | 0.01 | 0.13 | -0.13 | 1.719 | 0.369 | 20.57 | 8.9 |
| 5.6 | 2.95 | 3.41 | 2.53 | -0.26 | -0.04 | 0.34 | 1.89 | 1.47 | 1.19 | -0.02 | 0.16 | -0.02 | 1.775 | 0.427 | 24.24 | 10.0 |
| 5.7 | 2.55 | 3.05 | 2.81 | -0.02 | -0.04 | -0.02 | 2.33 | 1.43 | 1.24 | -0.12 | -0.18 | 0.20 | 1.742 | 0.480 | 27.71 | 10.3 |
| 5.8 | 1.87 | 2.74 | 2.86 | -0.29 | -0.01 | -0.22 | 1.11 | 1.02 | 0.85 | 0.05 | -0.11 | 0.07 | 1.608 | 0.309 | 18.17 | 7.0 |
| 5.9 | 2.46 | 3.16 | 3.14 | -0.03 | 0.06 | -0.28 | 1.16 | 0.97 | 0.96 | 0.09 | -0.32 | -0.03 | 1.735 | 0.298 | 17.82 | 8.4 |
| 6.0 | 2.54 | 3.40 | 3.18 | -0.24 | 0.38 | -0.38 | 1.20 | 0.91 | 1.03 | -0.18 | 0.11 | -0.03 | 1.770 | 0.296 | 18.02 | 8.8 |
| 6.1 | 2.66 | 3.50 | 3.44 | -0.09 | 0.24 | -0.38 | 2.06 | 1.82 | 1.28 | -0.79 | 0.59 | -0.84 | 1.849 | 0.466 | 28.81 | 11.5 |
| 6.2 | 3.32 | 3.69 | 3.52 | 0.17 | 0.06 | -0.19 | 1.99 | 1.35 | 1.22 | 0.08 | 0.15 | -0.46 | 1.915 | 0.397 | 24.95 | 11.6 |
| 6.3 | 2.31 | 2.86 | 2.76 | 0.40 | -0.10 | 0.87 | 2.22 | 2.98 | 1.93 | 0.17 | 0.41 | -0.86 | 1.760 | 0.675 | 43.10 | 13.7 |
| 6.4 | 2.51 | 2.74 | 3.21 | -0.06 | -0.10 | 0.19 | 1.50 | 1.89 | 1.98 | 0.22 | 0.01 | -0.34 | 1.755 | 0.510 | 33.10 | 10.6 |
| 6.5 | 2.09 | 2.48 | 1.90 | -0.32 | 0.04 | 0.42 | 1.58 | 1.33 | 1.34 | 0.15 | 0.12 | -0.02 | 1.538 | 0.461 | 30.34 | 7.9 |
| 6.6 | 2.53 | 3.21 | 2.97 | -0.42 | 0.15 | 0.53 | 1.41 | 0.97 | 1.28 | 0.05 | 0.20 | -0.02 | 1.740 | 0.350 | 23.41 | 8.9 |
| 6.7 | 2.19 | 3.84 | 2.92 | -0.53 | -0.18 | 0.38 | 1.20 | 1.87 | 1.57 | -0.12 | 0.05 | 0.66 | 1.781 | 0.434 | 29.46 | 9.9 |
| 6.8 | 1.56 | 3.23 | 2.95 | -0.25 | 0.07 | 0.14 | 1.63 | 2.44 | 1.46 | -0.29 | 0.03 | 0.49 | 1.696 | 0.543 | 37.41 | 10.5 |
| 6.9 | 2.32 | 2.77 | 2.95 | -0.29 | -0.23 | -0.20 | 1.48 | 2.57 | 1.53 | -0.50 | 0.00 | 0.41 | 1.723 | 0.539 | 37.72 | 10.7 |
| 7.0 | 1.85 | 2.27 | 2.38 | 0.05 | -0.09 | -0.12 | 1.32 | 1.78 | 1.75 | -0.27 | -0.05 | -0.12 | 1.560 | 0.517 | 36.71 | 8.5 |
| 7.1 | 1.86 | 2.34 | 2.75 | 0.04 | -0.10 | -0.15 | 0.99 | 2.49 | 1.70 | -0.19 | -0.06 | 0.68 | 1.614 | 0.535 | 38.48 | 9.6 |
| 7.2 | 2.14 | 1.34 | 2.32 | 0.10 | -0.02 | -0.43 | 0.86 | 1.57 | 1.30 | -0.14 | 0.00 | -0.03 | 1.454 | 0.427 | 31.19 | 7.1 |
| 7.3 | 2.44 | 2.39 | 2.77 | -0.04 | -0.01 | -0.17 | 0.85 | 1.54 | 1.15 | -0.14 | -0.02 | 0.10 | 1.632 | 0.362 | 26.77 | 7.7 |
| 7.4 | 2.62 | 2.18 | 2.97 | 0.05 | -0.06 | -0.29 | 0.88 | 1.38 | 1.44 | -0.21 | 0.00 | -0.06 | 1.652 | 0.373 | 27.96 | 8.0 |
| 7.5 | 2.37 | 2.41 | 2.81 | 0.07 | -0.17 | -0.37 | 1.01 | 1.36 | 1.82 | -0.27 | 0.02 | 0.04 | 1.646 | 0.425 | 32.28 | 8.4 |
| 7.6 | 2.80 | 2.44 | 3.02 | 0.14 | 0.15 | -0.44 | 1.05 | 1.48 | 1.97 | 0.07 | -0.36 | -0.41 | 1.716 | 0.437 | 33.67 | 9.4 |
| 7.7 | 2.89 | 2.20 | 2.46 | -0.09 | 0.43 | -0.04 | 1.65 | 1.55 | 2.64 | -0.07 | 0.63 | -0.50 | 1.688 | 0.577 | 44.99 | 10.6 |
| 7.8 | 2.44 | 2.21 | 2.08 | 0.09 | -0.07 | 0.28 | 1.23 | 0.97 | 1.51 | -0.11 | 0.18 | -0.44 | 1.550 | 0.399 | 31.50 | 7.4 |
| 7.9 | 2.66 | 2.61 | 2.65 | -0.04 | 0.03 | 0.28 | 0.86 | 0.93 | 1.18 | 0.06 | 0.08 | -0.21 | 1.653 | 0.299 | 23.98 | 7.4 |
| 8.0 | 2.53 | 2.63 | 2.67 | 0.17 | -0.06 | 0.18 | 0.90 | 0.79 | 1.31 | 0.08 | 0.04 | 0.04 | 1.643 | 0.304 | 24.61 | 7.2 |
| 8.1 | 2.94 | 2.75 | 2.62 | 0.01 | -0.16 | 0.11 | 1.14 | 1.03 | 1.20 | 0.17 | 0.09 | -0.11 | 1.696 | 0.331 | 27.15 | 8.1 |
| 8.2 | 3.19 | 3.01 | 2.97 | -0.04 | -0.17 | 0.12 | 1.16 | 0.93 | 1.25 | 0.10 | -0.15 | -0.15 | 1.776 | 0.313 | 26.01 | 9.0 |
| 8.3 | 3.11 | 3.14 | 3.10 | -0.11 | -0.11 | 0.38 | 1.44 | 1.02 | 1.26 | 0.07 | 0.09 | 0.06 | 1.799 | 0.344 | 28.94 | 9.5 |
| 8.4 | 2.89 | 3.11 | 2.83 | -0.02 | 0.04 | 0.14 | 1.58 | 1.25 | 1.45 | 0.00 | -0.26 | 0.07 | 1.762 | 0.405 | 34.47 | 9.6 |
| 8.5 | 3.11 | 3.13 | 3.14 | -0.05 | 0.33 | 0.30 | 1.76 | 1.03 | 1.22 | 0.09 | 0.13 | 0.15 | 1.806 | 0.370 | 31.91 | 9.8 |
| 8.6 | 2.15 | 3.67 | 3.47 | -0.31 | -0.16 | 0.39 | 2.91 | 1.94 | 2.13 | 0.05 | 0.51 | 0.53 | 1.867 | 0.623 | 54.31 | 13.9 |
| 8.7 | 2.09 | 3.32 | 3.00 | -0.23 | -0.43 | 0.01 | 1.26 | 1.51 | 1.47 | -0.03 | -0.24 | 0.17 | 1.724 | 0.410 | 36.14 | 9.1 |
| 8.8 | 2.27 | 3.20 | 2.62 | -0.04 | -0.12 | 0.24 | 1.68 | 1.74 | 2.18 | -0.26 | 0.16 | 0.13 | 1.729 | 0.539 | 48.10 | 10.7 |
| 8.9 | 2.16 | 3.21 | 2.72 | -0.06 | -0.24 | 0.03 | 0.78 | 1.60 | 1.38 | -0.04 | -0.21 | 0.19 | 1.685 | 0.372 | 33.56 | 8.2 |
| 9.0 | 2.50 | 3.16 | 2.82 | -0.20 | 0.11 | 0.27 | 0.91 | 1.43 | 1.39 | -0.15 | -0.11 | 0.20 | 1.720 | 0.361 | 32.97 | 8.6 |
| 9.1 | 2.80 | 3.52 | 3.07 | 0.07 | -0.03 | 0.09 | 0.80 | 1.49 | 1.64 | -0.18 | -0.06 | 0.45 | 1.806 | 0.362 | 33.41 | 9.8 |
| 9.2 | 3.18 | 3.65 | 2.85 | -0.11 | -0.02 | -0.21 | 1.01 | 2.10 | 1.69 | -0.08 | -0.10 | 0.55 | 1.848 | 0.433 | 40.38 | 11.1 |
| 9.3 | 2.97 | 3.21 | 3.12 | 0.15 | 0.07 | -0.41 | 1.13 | 1.60 | 1.32 | -0.08 | -0.04 | 0.23 | 1.800 | 0.375 | 35.31 | 9.9 |
| 9.4 | 3.66 | 3.38 | 3.21 | -0.07 | 0.06 | -0.50 | 1.02 | 1.66 | 1.70 | -0.02 | 0.05 | 0.23 | 1.888 | 0.386 | 36.80 | 11.3 |
| 9.5 | 2.85 | 3.49 | 3.47 | 0.09 | -0.16 | -0.52 | 1.55 | 1.78 | 1.81 | -0.07 | 0.00 | -0.10 | 1.866 | 0.459 | 44.21 | 11.4 |
| 9.6 | 3.65 | 3.80 | 3.72 | 0.23 | -0.04 | -0.23 | 1.89 | 2.17 | 2.13 | -0.05 | -0.01 | -0.02 | 1.998 | 0.516 | 50.22 | 13.6 |
| 9.7 | 3.48 | 3.74 | 3.62 | 0.07 | -0.07 | -0.42 | 2.04 | 2.28 | 2.18 | 0.12 | -0.04 | -0.13 | 1.978 | 0.548 | 53.84 | 13.7 |
| 9.8 | 3.76 | 3.59 | 3.45 | 0.10 | -0.23 | -0.40 | 2.46 | 2.75 | 2.95 | 0.00 | 0.03 | -0.18 | 2.014 | 0.675 | 67.06 | 15.6 |
| 9.9 | 3.13 | 3.54 | 3.24 | 0.01 | -0.05 | -0.23 | 2.50 | 2.74 | 2.42 | 0.10 | -0.25 | -0.18 | 1.934 | 0.660 | 66.23 | 14.4 |
| 10.0 | 3.18 | 3.30 | 3.00 | -0.02 | 0.14 | -0.01 | 2.59 | 2.62 | 2.51 | 0.16 | -0.31 | -0.10 | 1.902 | 0.676 | 68.55 | 14.4 |
| 10.1 | 3.30 | 3.57 | 3.41 | -0.12 | 0.23 | -0.30 | 2.23 | 2.28 | 2.36 | -0.06 | -0.10 | -0.06 | 1.943 | 0.589 | 60.34 | 13.8 |
| 10.2 | 3.54 | 4.03 | 3.63 | -0.15 | 0.14 | -0.04 | 2.46 | 2.74 | 2.72 | -0.03 | -0.08 | 0.04 | 2.038 | 0.647 | 66.93 | 15.5 |
| 10.3 | 3.71 | 4.38 | 3.57 | -0.24 | 0.23 | -0.45 | 3.29 | 3.39 | 3.10 | -0.07 | -0.02 | -0.08 | 2.116 | 0.770 | 80.38 | 17.9 |
| 10.4 | 3.51 | 4.24 | 4.24 | -0.12 | 0.14 | -0.43 | 3.06 | 3.89 | 3.56 | 0.11 | 0.05 | -0.24 | 2.158 | 0.812 | 85.61 | 18.8 |
| 10.5 | 3.47 | 3.84 | 3.48 | -0.05 | -0.08 | -0.21 | 3.51 | 4.09 | 4.58 | 0.29 | -0.06 | -0.28 | 2.124 | 0.956 | 101.75 | 20.4 |
| 10.6 | 3.20 | 4.05 | 3.37 | -0.10 | 0.29 | 0.04 | 4.01 | 4.78 | 4.19 | -0.64 | 0.10 | 0.03 | 2.136 | 1.013 | 108.78 | 21.2 |
| 10.7 | 2.70 | 3.77 | 3.87 | 0.25 | 0.18 | -1.20 | 3.93 | 5.38 | 4.86 | -0.46 | 0.28 | -0.58 | 2.155 | 1.096 | 118.82 | 22.7 |
| 10.8 | 2.53 | 1.62 | 1.40 | 0.66 | -0.69 | 0.38 | 4.17 | 7.04 | 6.34 | -0.20 | 0.50 | -1.42 | 1.999 | 1.464 | 160.23 | 27.8 |
| 10.9 | 1.80 | 0.64 | 1.03 | 0.33 | -0.20 | -0.04 | 4.84 | 6.65 | 4.72 | 0.15 | 0.21 | -0.68 | 1.828 | 1.478 | 163.28 | 27.9 |
| 11.0 | 0.33 | -0.78 | -0.16 | -0.44 | 0.43 | 0.69 | 4.15 | 4.70 | 4.34 | -0.17 | -0.16 | -0.63 | 1.449 | 1.518 | 169.22 | 30.1 |
| 11.1 | 0.91 | 0.02 | 0.69 | 0.45 | -0.31 | 0.11 | 3.78 | 4.50 | 4.25 | -0.07 | -0.08 | -0.39 | 1.541 | 1.354 | 152.35 | 25.7 |
| 11.2 | 0.53 | -0.66 | -0.17 | -0.23 | 0.13 | 0.47 | 3.12 | 3.45 | 3.55 | 0.01 | 0.02 | -0.15 | 1.280 | 1.318 | 149.62 | 26.4 |
| 11.3 | 0.69 | -0.47 | 0.07 | 0.06 | -0.13 | 0.43 | 2.94 | 2.88 | 3.07 | -0.13 | 0.07 | -0.11 | 1.237 | 1.198 | 137.21 | 23.7 |
| 11.4 | 0.76 | -0.03 | 0.39 | 0.18 | -0.07 | 0.32 | 2.94 | 2.62 | 2.69 | -0.05 | -0.09 | -0.01 | 1.255 | 1.097 | 126.79 | 20.7 |
| 11.5 | 0.97 | 0.29 | 0.51 | 0.11 | 0.09 | 0.38 | 2.91 | 2.56 | 2.80 | 0.02 | -0.01 | -0.13 | 1.306 | 1.055 | 122.97 | 19.1 |
| 11.6 | 0.78 | 0.61 | 0.46 | 0.16 | -0.05 | 0.29 | 2.77 | 2.57 | 2.45 | 0.08 | -0.01 | -0.13 | 1.281 | 1.012 | 118.99 | 17.9 |
| 11.7 | 1.02 | 0.58 | 0.83 | 0.10 | -0.06 | 0.27 | 2.54 | 2.68 | 2.77 | 0.02 | -0.07 | 0.06 | 1.340 | 0.993 | 117.78 | 17.3 |
| 11.8 | 1.07 | 0.42 | 0.74 | 0.11 | -0.05 | 0.20 | 2.87 | 2.83 | 2.72 | 0.26 | 0.00 | -0.04 | 1.349 | 1.039 | 124.24 | 18.4 |
| 11.9 | 1.07 | 0.37 | 0.55 | 0.07 | 0.07 | 0.29 | 2.67 | 2.63 | 2.65 | 0.08 | -0.05 | -0.04 | 1.303 | 1.017 | 122.71 | 18.1 |
| 12.0 | 0.84 | 0.59 | 0.57 | -0.08 | 0.06 | 0.20 | 2.74 | 2.68 | 2.72 | 0.15 | 0.11 | 0.00 | 1.315 | 1.031 | 125.40 | 18.2 |
| 12.1 | 0.89 | 0.70 | 0.67 | -0.19 | 0.06 | 0.10 | 2.65 | 2.41 | 2.54 | 0.10 | 0.02 | 0.00 | 1.304 | 0.972 | 119.20 | 16.7 |
| 12.2 | 0.93 | 0.49 | 0.60 | 0.03 | -0.08 | 0.22 | 2.78 | 2.59 | 2.51 | -0.10 | 0.05 | -0.09 | 1.301 | 1.010 | 124.89 | 17.7 |
| 12.3 | 0.75 | 0.76 | 0.65 | 0.00 | -0.06 | 0.20 | 2.51 | 2.69 | 2.45 | 0.02 | 0.06 | 0.11 | 1.298 | 0.982 | 122.44 | 16.9 |
| 12.4 | 0.91 | 0.53 | 0.72 | -0.05 | -0.11 | 0.21 | 2.71 | 2.62 | 2.45 | -0.01 | -0.02 | 0.02 | 1.306 | 0.993 | 124.77 | 17.3 |
| 12.5 | 0.94 | 0.70 | 0.78 | -0.09 | -0.05 | 0.15 | 2.50 | 2.36 | 2.45 | 0.00 | -0.02 | 0.06 | 1.298 | 0.938 | 118.80 | 15.8 |
| 12.6 | 1.11 | 0.79 | 1.21 | -0.03 | -0.01 | 0.19 | 2.51 | 2.52 | 2.45 | 0.07 | -0.05 | 0.13 | 1.367 | 0.912 | 116.48 | 15.1 |
| 12.7 | 1.08 | 0.85 | 0.83 | 0.22 | 0.07 | 0.07 | 2.76 | 3.05 | 2.98 | -0.01 | 0.10 | 0.07 | 1.413 | 1.037 | 133.43 | 18.1 |
| 13.0 | 1.12 | 0.24 | 0.75 | -0.17 | -0.11 | 0.40 | 3.84 | 2.96 | 2.98 | -0.24 | -0.14 | 0.21 | 1.421 | 1.148 | 151.22 | 21.4 |
| 13.5 | -0.47 | -0.74 | -0.61 | -0.02 | -0.07 | 0.24 | 2.27 | 2.30 | 2.45 | -0.09 | -0.13 | 0.04 | 0.953 | 1.230 | 168.28 | 28.6 |
| 14.0 | -0.30 | -0.35 | -0.31 | -0.02 | 0.00 | -0.11 | 1.80 | 1.82 | 1.81 | -0.06 | 0.02 | -0.06 | 0.872 | 1.040 | 147.54 | 24.0 |
| 14.5 | -0.21 | -0.30 | -0.26 | -0.05 | -0.01 | 0.06 | 1.71 | 1.61 | 1.63 | 0.00 | -0.01 | 0.01 | 0.840 | 0.981 | 144.16 | 22.8 |
| 15.0 | -0.16 | -0.04 | -0.14 | -0.04 | -0.06 | 0.09 | 1.58 | 1.44 | 1.37 | -0.10 | -0.04 | -0.02 | 0.822 | 0.889 | 135.20 | 20.0 |
| 15.5 | -0.23 | -0.21 | -0.21 | 0.00 | -0.03 | -0.01 | 1.22 | 1.19 | 1.16 | -0.05 | -0.01 | 0.00 | 0.703 | 0.845 | 132.70 | 22.2 |
| 16.0 | -0.17 | -0.17 | -0.12 | 0.03 | -0.02 | -0.07 | 1.08 | 1.08 | 1.05 | 0.00 | -0.04 | -0.05 | 0.680 | 0.785 | 127.34 | 21.0 |
| 16.5 | -0.09 | -0.05 | 0.00 | 0.00 | 0.00 | -0.01 | 0.88 | 0.97 | 0.95 | -0.01 | -0.03 | -0.01 | 0.666 | 0.700 | 117.15 | 18.5 |
| 17.0 | 0.03 | -0.03 | 0.05 | 0.04 | 0.00 | -0.02 | 0.79 | 0.85 | 0.80 | 0.00 | 0.00 | -0.01 | 0.646 | 0.630 | 108.56 | 16.8 |
| 17.5 | 0.03 | 0.08 | 0.10 | -0.03 | 0.00 | 0.01 | 0.77 | 0.76 | 0.75 | 0.02 | 0.00 | 0.01 | 0.647 | 0.587 | 104.20 | 15.4 |
| 18.0 | 0.15 | 0.11 | 0.19 | -0.02 | 0.01 | 0.00 | 0.66 | 0.71 | 0.72 | -0.01 | -0.01 | 0.01 | 0.656 | 0.530 | 96.71 | 13.2 |
| 18.5 | 0.25 | 0.08 | 0.18 | -0.05 | 0.14 | -0.04 | 0.78 | 0.64 | 0.86 | -0.02 | 0.15 | -0.03 | 0.690 | 0.553 | 103.69 | 13.7 |
| 19.0 | 0.22 | 0.18 | 0.18 | 0.01 | -0.02 | 0.00 | 0.57 | 0.58 | 0.62 | 0.00 | -0.02 | 0.03 | 0.638 | 0.464 | 89.26 | 12.0 |
| 19.5 | 0.20 | 0.18 | 0.20 | 0.02 | 0.03 | 0.01 | 0.54 | 0.55 | 0.57 | 0.02 | -0.02 | 0.01 | 0.624 | 0.443 | 87.57 | 11.9 |
| 20.0 | 0.25 | 0.24 | 0.22 | 0.02 | 0.02 | 0.01 | 0.47 | 0.52 | 0.53 | 0.01 | 0.00 | -0.01 | 0.629 | 0.400 | 81.18 | 10.6 |
| 20.5 | 0.26 | 0.26 | 0.24 | 0.00 | 0.00 | -0.01 | 0.45 | 0.44 | 0.45 | 0.02 | 0.02 | 0.00 | 0.620 | 0.360 | 74.74 | 9.9 |
| 21.0 | 0.29 | 0.29 | 0.27 | 0.00 | -0.01 | 0.00 | 0.42 | 0.41 | 0.41 | 0.01 | 0.00 | -0.01 | 0.626 | 0.329 | 70.08 | 9.0 |
| 21.5 | 0.34 | 0.31 | 0.32 | 0.00 | 0.00 | 0.00 | 0.37 | 0.39 | 0.38 | 0.02 | 0.00 | -0.02 | 0.642 | 0.297 | 64.63 | 7.8 |
| 22.0 | 0.36 | 0.32 | 0.34 | -0.01 | 0.00 | 0.00 | 0.34 | 0.35 | 0.36 | 0.01 | 0.01 | 0.00 | 0.642 | 0.271 | 60.39 | 7.3 |
| 22.5 | 0.39 | 0.36 | 0.36 | -0.02 | -0.01 | 0.00 | 0.31 | 0.31 | 0.32 | 0.00 | -0.01 | 0.00 | 0.654 | 0.241 | 55.04 | 6.4 |
| 23.0 | 0.42 | 0.41 | 0.39 | -0.02 | -0.01 | 0.00 | 0.29 | 0.29 | 0.30 | 0.00 | 0.00 | -0.01 | 0.675 | 0.218 | 50.78 | 5.4 |
| 23.5 | 0.44 | 0.44 | 0.44 | -0.01 | 0.00 | 0.01 | 0.28 | 0.28 | 0.28 | 0.00 | 0.00 | -0.01 | 0.695 | 0.202 | 48.21 | 4.6 |
| 24.0 | 0.47 | 0.46 | 0.46 | -0.01 | 0.00 | 0.00 | 0.27 | 0.26 | 0.25 | -0.01 | 0.00 | 0.00 | 0.705 | 0.184 | 44.79 | 4.1 |
| 24.5 | 0.48 | 0.48 | 0.48 | -0.01 | 0.01 | -0.01 | 0.25 | 0.27 | 0.24 | -0.01 | 0.00 | 0.00 | 0.715 | 0.178 | 44.09 | 3.8 |
| 25.0 | 0.49 | 0.49 | 0.49 | 0.00 | 0.00 | 0.00 | 0.23 | 0.24 | 0.23 | -0.01 | 0.00 | -0.01 | 0.718 | 0.163 | 41.29 | 3.6 |

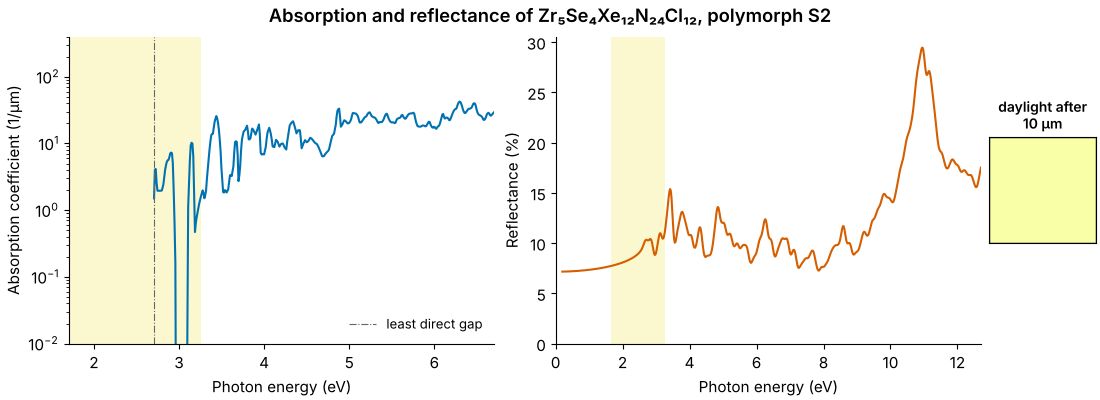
The absorption coefficient of the mean permittivity (left), and the reflectance face on as a mean over polarisations, smoothed by 0.05 eV (middle), moved up by 0.53 eV to HSE06's gap. Yellow marks the visible range. The square is the colour of daylight after 10 µm of the crystal, with no loss to reflection.

Daylight that has passed 10 µm of the crystal has the CIELAB coordinates L* 100, a* -19, b* 44, which is yellow-green. With no shift it has L* 72, a* 42, b* 59, which is orange. Daylight and the eye are the CIE's standards, D65 and the observer of 1931.

These are the most prominent peaks of the mean ε₂ between bands below 13 eV, after smoothing by 0.1 eV. The shares are those of the transitions within 0.25 eV of each, by the shells on which they start and end.

| Energy (eV) | ε₂ | Largest shares |
| --- | --- | --- |
| 3.42 | 1.10 | Se p → Zr d 42%, Xe p → Zr d 12% and Cl p → Zr d 10% |
| 3.86 | 1.25 | Se p → Zr d 42%, Xe p → Zr d 15% and Cl p → Zr d 13% |
| 5.06 | 1.73 | Xe p → Zr d 32%, Se p → Zr d 17% and Cl p → Zr d 15% |
| 6.32 | 1.81 | Xe p → Zr d 19%, Cl p → Zr d 16% and Se p → N p 14% |
| 8.64 | 1.71 | Cl p → N p 18% and Cl p → Zr d 15% |
| 10.82 | 5.39 | N p → N p 30% and Xe p → Xe d 12% |

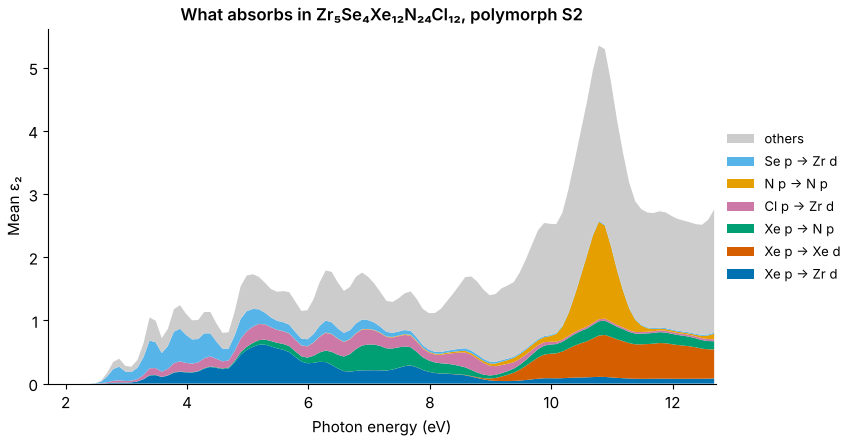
The mean ε₂, moved up by 0.53 eV to HSE06's gap, smoothed by 0.1 eV and split by the shells on which its transitions start and end. The shares are those at the coarser mesh's points, by the states' weights in the atoms' spheres.

#### Energy loss and films

A fast electron loses energy in proportion to −Im(1/ε), which peaks at a plasmon, where ε₁ passes through zero. A peak at which ε₁ stays far from zero comes from transitions between bands, and the main plasmon can lie above the range shown. Local fields, which are left out, move such peaks, and transitions above 30 eV count here only by their static part.

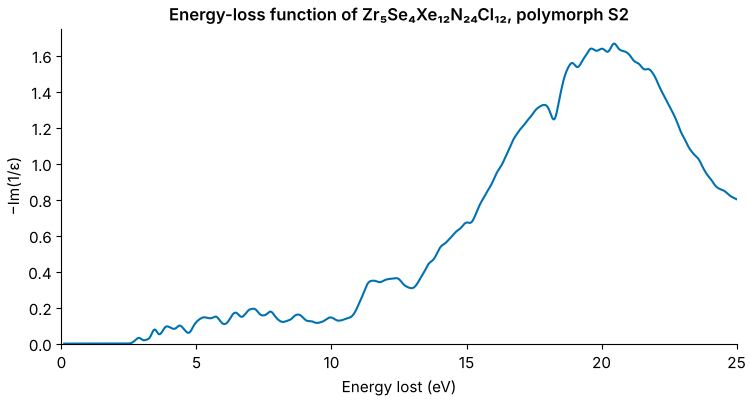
The loss function of the mean permittivity, as fast electrons would see it at small angles, moved up by 0.53 eV to HSE06's gap, smoothed by 0.1 eV.

| Peak (eV) | −Im(1/ε) | ε₁ there | ε₂ there |
| --- | --- | --- | --- |
| 20.46 | 1.67 | 0.24 | 0.46 |

A free-standing film of thickness d passes the share |(1 − r²) e^(iδ) / (1 − r² e^(2iδ))|² of the light, with r = (√ε − 1)/(√ε + 1) and δ = 2π √ε d/λ. The table gives it in %, for the mean permittivity.

| Wavelength (nm) | 50 nm | 200 nm | 1000 nm |
| --- | --- | --- | --- |
| 193 | 17.0 | 0.1 | 0.0 |
| 248 | 31.2 | 1.4 | 0.0 |
| 355 | 62.5 | 27.2 | 0.2 |
| 405 | 66.4 | 96.7 | 67.7 |
| 486 | 71.7 | 69.3 | 78.7 |
| 589 | 79.2 | 85.9 | 94.7 |
| 656 | 82.4 | 97.2 | 73.4 |
| 1064 | 92.2 | 78.9 | 82.5 |
| 1550 | 96.1 | 75.2 | 86.1 |
| 2500 | 98.5 | 83.6 | 77.3 |

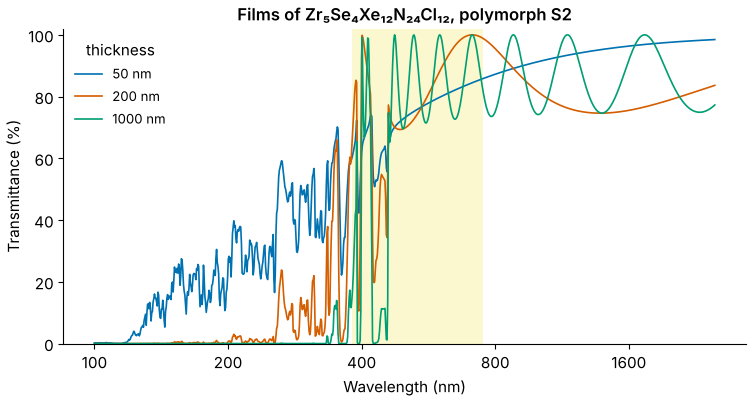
The transmittance of free-standing films of fine grains, with their interference fringes, moved up by 0.53 eV to HSE06's gap. Yellow marks the visible range.

#### Refractive index

Under the gap the principal indices are the roots of the tensor's eigenvalues, and the birefringence is the greatest less the least. The lattice's part, which lowers the index in the infrared, is left out.

| Wavelength (nm) | Least | Middle | Greatest | Mean | Birefringence |
| --- | --- | --- | --- | --- | --- |
| 486 | 1.749 | 1.900 | 1.970 | 1.873 | 0.221 |
| 589 | 1.722 | 1.805 | 1.879 | 1.802 | 0.157 |
| 656 | 1.713 | 1.786 | 1.854 | 1.784 | 0.142 |
| 1064 | 1.691 | 1.749 | 1.804 | 1.748 | 0.113 |
| 1550 | 1.684 | 1.739 | 1.790 | 1.738 | 0.106 |
| 2500 | 1.681 | 1.734 | 1.784 | 1.733 | 0.103 |
| 5000 | 1.679 | 1.732 | 1.780 | 1.731 | 0.101 |

The Abbe number is (n₅₈₉ − 1)/(n₄₈₆ − n₆₅₆) = 0.8023/0.08890 = 9. Infrared phonons and excitons, which are missing, would both lower it.

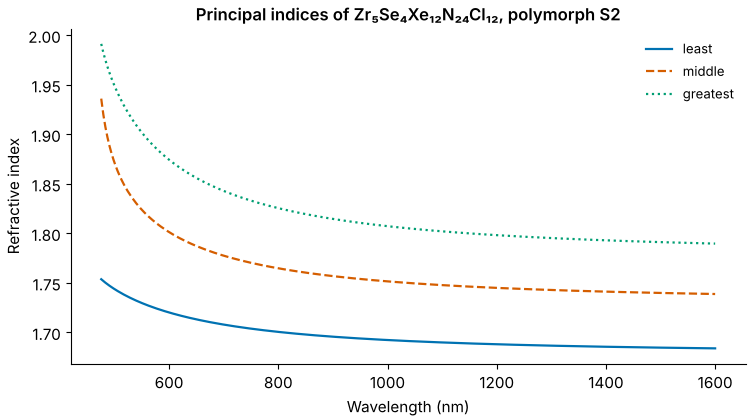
The three principal refractive indices where the crystal doesn't absorb by direct transitions, moved up by 0.53 eV to HSE06's gap. The lattice's part is left out.

Up to 2.03 eV the mean permittivity fits Sellmeier's form n² = 2.2969 + 0.6975 λ²/(λ² − 0.09316), with λ in µm, and misses by 2.2e-04 as a root mean square. From it come the group index, n − λ dn/dλ, and the dispersion of the group velocity, λ³/(2πc²) d²n/dλ². The lattice's part, which turns the dispersion negative in the infrared, is left out.

| Wavelength (nm) | Index | Group index | Dispersion (fs²/mm) |
| --- | --- | --- | --- |
| 656 | 1.785 | 1.923 | 645 |
| 1064 | 1.748 | 1.787 | 245 |
| 1550 | 1.739 | 1.755 | 146 |
| 2500 | 1.733 | 1.740 | 84 |

#### Excitons

The gap is indirect, so this is the exciton between the two band edges, and not the one that light makes directly. The band structure's run gave the edges' curvatures along x, y and z, as inverse masses in units of the free electron's: 0.215, 0.016, 0.047 for holes and 0.409, 0.005, 0.010 for electrons. Their means are 0.093 and 0.141, so the reduced mass is μ = 1/(0.093 + 0.141) = 4.274. With the electronic permittivity ε = 2.99, the hydrogen model binds an exciton by 13.606 eV × μ/ε² = 6486 meV, at a radius of 0.529 Å × ε/μ = 0.4 Å. That radius is under 8 Å, the least at which the model is trusted here, so the number only says that the exciton is tightly bound.

#### As a solar absorber

A film of thickness d with a mirror behind it absorbs the share 1 − exp(−2αd) of each energy in the standard spectrum AM1.5G (ASTM G173, 1000 W/m²), which gives its short-circuit current J. Its dark current is taken as the emission of a perfect absorber with its gap of 2.7055 eV, without spin–orbit coupling, at 300 K: J₀ = 2πq (kT)³ (x² + 2x + 2) exp(−x)/(h³c²) = 1.08e-39 mA/cm², with q the electron's charge and x the gap over kT. So a weak edge lowers the current, and isn't allowed to raise the open-circuit voltage, V = kT ln(J/J₀ + 1)/q. The efficiency is the greatest power on the diode's curve, J × V × the fill factor, over the sunlight's. All the sunlight above the gap would give 3.9 mA/cm² and 8.7%, which is Shockley and Queisser's limit. Defects, reflection and transport are left out.

| Thickness (nm) | J (mA/cm²) | Share of the light above the gap (%) | V (V) | Fill factor | Efficiency (%) |
| --- | --- | --- | --- | --- | --- |
| 50 | 1.07 | 27 | 2.321 | 0.939 | 2.3 |
| 100 | 1.64 | 42 | 2.332 | 0.940 | 3.6 |
| 200 | 2.24 | 57 | 2.340 | 0.940 | 4.9 |
| 500 | 2.86 | 72 | 2.347 | 0.940 | 6.3 |
| 1000 | 3.08 | 78 | 2.349 | 0.940 | 6.8 |
| 2000 | 3.16 | 80 | 2.349 | 0.940 | 7.0 |
| 5000 | 3.19 | 81 | 2.350 | 0.940 | 7.1 |

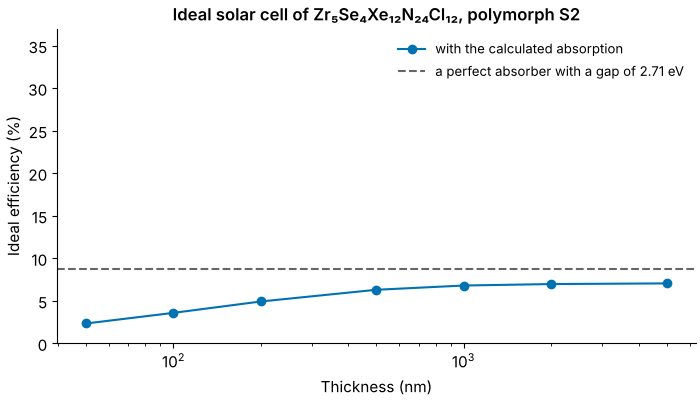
An ideal solar cell's efficiency against the film's thickness, with two passes of the light and a perfect absorber's dark current.

#### Error bars

Each value was found again from the coarser mesh's spectrum, and with the gap raised by its own error bar. Its error bar is the root of the sum of the two changes' squares. That covers the sampling of the Brillouin zone alone, and not along a₂ and a₃, where both meshes have the same count. The last column has each value with r²SCAN+rVV10's own gap, and so shows how much it hangs on the functional. Neither covers excitons, local fields or the lattice's motion.

|  | Finer mesh | Coarser mesh | Gap raised by its error bar | ± | With no shift |
| --- | --- | --- | --- | --- | --- |
| Mean electronic permittivity after the shift | 2.994 | 2.951 | 2.986 | 0.044 | 3.145 |
| Least principal permittivity | 2.818 | 2.793 | 2.812 | 0.026 | 2.937 |
| Greatest principal permittivity | 3.166 | 3.108 | 3.157 | 0.060 | 3.352 |
| Mean index at 589 nm | 1.8023 | 1.7878 | 1.7980 | 0.0151 | – |
| Birefringence at 589 nm without local fields | 0.1574 | 0.1459 | 0.1545 | 0.0119 | – |
| Abbe number | 9.0 | 8.9 | 9.7 | 0.7 | – |
| Energy at which absorption first reaches 1 per µm (eV) | 2.706 | 2.709 | 2.738 | 0.032 | 2.173 |
| Absorption 0.5 eV above the least direct gap (1/µm) | 0.77 | 1.41 | 0.72 | 0.64 | 0.60 |
| Absorption 1 eV above the least direct gap (1/µm) | 2.99 | 2.21 | 2.48 | 0.92 | 1.85 |
| Ideal solar efficiency of a 500 nm film (%) | 6.30 | 6.29 | 5.96 | 0.34 | 13.47 |
| Ideal solar efficiency of a 2 µm film (%) | 6.98 | 6.99 | 6.56 | 0.42 | 15.42 |
| Solar limit of a perfect absorber with the same gap (%) | 8.73 | 8.73 | 8.16 | 0.57 | 19.16 |
| Reflectance at 589 nm (%) | 8.20 | 7.99 | 8.14 | 0.22 | 10.11 |

The error bar of HSE06's gaps is the 0.0321 eV between its two meshes, and covers the mesh alone.

#### Limits

The shift rests on HSE06. Another hybrid can give another gap, which the error bars don't cover.

The exciton's radius is too small for the hydrogen model, so its binding is only a rough size.

Local fields differ between the axes, so they can change the birefringence by far more than its error bar here. A self-consistent response to a field includes them, and this spectrum doesn't.



Further known sources of error: the limited number of empty bands.

## Carrier masses of Zr5Se4Xe12N24Cl12 (S2)

The bands are VASP's, in r²SCAN, with a Hubbard U where the polymorph has one.

The values are those of state S2, which stands for the polymorph.

### The bands

The cell, in Å, is the one relaxed in r²SCAN+rVV10, with 57 atoms. Tensors below are in its Cartesian frame, directions in square brackets are the nearest short multiples of its vectors, within 8°, and k-points are fractions of its reciprocal vectors.

```
   10.4733    -0.0059     0.0244
    0.9272    13.1639    -0.0301
    1.0006     2.9920    13.1074
```

The density was found in r²SCAN without spin–orbit coupling, in VASP, with plane waves to 500 eV on a 3×2×2 mesh. rVV10, which serves the forces, is left out.

VASP printed these iterations, with the energy, its change and the residuals:

```
       N       E                     dE             d eps       ncg     rms          rms(c)
DAV:   1    -0.799107797234E+03   -0.79911E+03   -0.12262E+01  4300   0.119E+01    0.392E+00
DAV:   2    -0.798836772854E+03    0.27102E+00   -0.79949E-01  5040   0.266E+00    0.240E+00
DAV:   3    -0.798834764595E+03    0.20083E-02   -0.17028E-01  5200   0.100E+00    0.122E+00
DAV:   4    -0.798834110887E+03    0.65371E-03   -0.34490E-02  5380   0.487E-01    0.264E-01
DAV:   5    -0.798833791696E+03    0.31919E-03   -0.87451E-03  4920   0.214E-01    0.133E-01
DAV:   6    -0.798833532821E+03    0.25888E-03   -0.12585E-03  4650   0.929E-02    0.772E-02
DAV:   7    -0.798833214265E+03    0.31856E-03   -0.41225E-04  4360   0.744E-02    0.185E-02
DAV:   8    -0.798833156999E+03    0.57266E-04   -0.30586E-04  3390   0.398E-02    0.205E-02
DAV:   9    -0.798833122316E+03    0.34683E-04   -0.70868E-05  2620   0.350E-02    0.886E-03
DAV:  10    -0.798833090088E+03    0.32228E-04   -0.92789E-05  2520   0.425E-02    0.669E-03
DAV:  11    -0.798833101466E+03   -0.11378E-04   -0.13273E-04  2520   0.294E-02    0.101E-02
DAV:  12    -0.798833102840E+03   -0.13734E-05   -0.27566E-05  2260   0.238E-02
   1 F= -.79883310E+03 E0= -.79883310E+03  d E =-.117005E-36
```

Transport needs the bands' slopes within a few kT of each edge, which a uniform mesh smooths over where a valley is narrow. So the levels were found on a 4×4×4 mesh. No band bends sharply enough near an edge to need a finer spacing there. The mesh has 36 distinct k-points. 21 valence and 7 conduction bands come within 1.2 eV of the edges, and BoltzTraP2 fitted each by a Fourier series that reaches 97 Å in real space. The density, the levels and the fit took 1717 s on 60 CPUs (AMD EPYC).

These are the levels in eV that VASP returned at those k-points, beginning with the nearest to either edge. V1 is the highest valence level and C1 the lowest conduction level.

| k | V3 | V2 | V1 | C1 | C2 | C3 |
| --- | --- | --- | --- | --- | --- | --- |
| (0.5, 0, 0.5) | −1.8536 | −1.7942 | −1.6414 | 0.5013 | 1.0243 | 1.1665 |
| (0.5, 0.25, −0.25) | −1.8579 | −1.7940 | −1.6394 | 0.5015 | 1.0178 | 1.1684 |
| (0.5, 0.25, 0.5) | −1.8551 | −1.7948 | −1.6444 | 0.5016 | 1.0182 | 1.1683 |
| (0.5, 0.5, 0) | −1.8617 | −1.7942 | −1.6376 | 0.5016 | 1.0118 | 1.1701 |
| (0.5, 0, 0) | −1.8539 | −1.7947 | −1.6373 | 0.5021 | 1.0237 | 1.1664 |
| (0.5, 0, 0.25) | −1.8537 | −1.7945 | −1.6394 | 0.5017 | 1.0240 | 1.1664 |
| (0.5, 0.5, 0.25) | −1.8589 | −1.7950 | −1.6425 | 0.5017 | 1.0121 | 1.1700 |
| (0.5, 0.25, 0) | −1.8578 | −1.7944 | −1.6374 | 0.5019 | 1.0176 | 1.1683 |
| (0.5, 0.5, 0.5) | −1.8560 | −1.7960 | −1.6474 | 0.5018 | 1.0124 | 1.1700 |
| (0.5, 0.25, 0.25) | −1.8550 | −1.7952 | −1.6424 | 0.5020 | 1.0179 | 1.1683 |
| (0.25, 0.25, 0) | −1.8274 | −1.7722 | −1.6610 | 0.5574 | 0.9435 | 1.2830 |
| (0.25, 0.5, 0) | −1.8304 | −1.7718 | −1.6619 | 0.5572 | 0.9362 | 1.2883 |
| (0.25, 0, 0) | −1.8263 | −1.7702 | −1.6620 | 0.5575 | 0.9458 | 1.2855 |
| (0.25, 0.25, −0.25) | −1.8246 | −1.7730 | −1.6627 | 0.5569 | 0.9435 | 1.2829 |
| (0.25, −0.25, 0) | −1.8292 | −1.7699 | −1.6630 | 0.5574 | 0.9385 | 1.2907 |
| (0.25, 0, −0.25) | −1.8258 | −1.7697 | −1.6637 | 0.5571 | 0.9459 | 1.2854 |
| (0.25, 0, 0.25) | −1.8258 | −1.7711 | −1.6646 | 0.5572 | 0.9453 | 1.2861 |
| (0.25, −0.25, 0.25) | −1.8313 | −1.7691 | −1.6653 | 0.5571 | 0.9380 | 1.2912 |
| (0.25, 0, 0.5) | −1.8253 | −1.7705 | −1.6661 | 0.5568 | 0.9455 | 1.2860 |
| (0.25, 0.25, 0.25) | −1.8258 | −1.7734 | −1.6662 | 0.5574 | 0.9430 | 1.2836 |
| (0.25, 0.5, −0.25) | −1.8264 | −1.7731 | −1.6663 | 0.5571 | 0.9363 | 1.2882 |
| (0.25, 0.5, 0.25) | −1.8311 | −1.7715 | −1.6669 | 0.5574 | 0.9358 | 1.2888 |
| (0.25, −0.25, −0.25) | −1.8277 | −1.7697 | −1.6673 | 0.5574 | 0.9386 | 1.2906 |
| (0.25, 0.25, 0.5) | −1.8230 | −1.7743 | −1.6678 | 0.5570 | 0.9431 | 1.2835 |
| (0.25, −0.25, 0.5) | −1.8297 | −1.7689 | −1.6696 | 0.5571 | 0.9383 | 1.2911 |
| (0.25, 0.5, 0.5) | −1.8272 | −1.7729 | −1.6712 | 0.5573 | 0.9359 | 1.2886 |
| (0, 0.5, 0) | −1.7887 | −1.7514 | −1.6930 | 0.6126 | 0.9012 | 1.4171 |
| (0, 0.25, 0) | −1.7893 | −1.7485 | −1.6933 | 0.6128 | 0.9058 | 1.4129 |
| (0, 0, 0) | −1.7902 | −1.7453 | −1.6936 | 0.6129 | 0.9105 | 1.4096 |
| (0, 0.25, −0.25) | −1.7882 | −1.7501 | −1.6946 | 0.6125 | 0.9054 | 1.4129 |
| (0, 0, 0.25) | −1.7888 | −1.7472 | −1.6951 | 0.6126 | 0.9101 | 1.4096 |
| (0, 0, 0.5) | −1.7875 | −1.7491 | −1.6962 | 0.6124 | 0.9097 | 1.4097 |
| (0, 0.5, 0.25) | −1.7889 | −1.7511 | −1.6973 | 0.6126 | 0.9009 | 1.4172 |
| (0, 0.25, 0.25) | −1.7897 | −1.7482 | −1.6977 | 0.6128 | 0.9055 | 1.4131 |
| (0, 0.25, 0.5) | −1.7886 | −1.7497 | −1.6989 | 0.6125 | 0.9051 | 1.4130 |
| (0, 0.5, 0.5) | −1.7892 | −1.7509 | −1.7014 | 0.6126 | 0.9006 | 1.4172 |

BoltzTraP2 returned −1.6370 eV for the valence band's top and 0.5014 eV for the conduction band's bottom. Their difference is a gap of 2.138 eV, against 2.173 eV in the run that relaxed the cell, which had rVV10 and other settings. A semilocal gap is too narrow, and a hybrid functional widens it by mixing in exact exchange. In separate runs in our DFT code, the dielectric-dependent hybrid of r²SCAN made this state's gap 2.375 eV wider than r²SCAN did, so for transport the two sides were moved that much further apart. That matters only for carriers that heat excites across it, and leaves the masses as they are.

A series can swing between its points, so 28 further k-points beside the edges were calculated and kept out of the fit:

| k | V1 calculated | V1 fitted | C1 calculated | C1 fitted |
| --- | --- | --- | --- | --- |
| (−0.493, −0.018, −0.011) | −1.6373 | −1.6373 | 0.5021 | 0.5022 |
| (0.461, −0.013, 0.028) | −1.6380 | −1.6380 | 0.5037 | 0.5038 |
| (0.476, 0.048, −0.071) | −1.6375 | −1.6375 | 0.5026 | 0.5027 |
| (0.398, 0.088, 0.057) | −1.6421 | −1.6419 | 0.5130 | 0.5133 |
| (−0.493, −0.018, 0.239) | −1.6391 | −1.6391 | 0.5018 | 0.5018 |
| (0.461, −0.013, 0.278) | −1.6405 | −1.6404 | 0.5033 | 0.5033 |
| (0.476, 0.048, 0.179) | −1.6392 | −1.6392 | 0.5026 | 0.5026 |
| (0.398, 0.088, 0.307) | −1.6458 | −1.6456 | 0.5126 | 0.5129 |
| (−0.493, −0.018, 0.489) | −1.6414 | −1.6414 | 0.5014 | 0.5014 |
| (0.461, −0.013, −0.472) | −1.6421 | −1.6421 | 0.5030 | 0.5030 |
| (0.476, 0.048, 0.429) | −1.6418 | −1.6418 | 0.5020 | 0.5021 |
| (0.398, 0.088, −0.443) | −1.6457 | −1.6456 | 0.5122 | 0.5125 |
| (−0.493, 0.232, −0.011) | −1.6374 | −1.6374 | 0.5019 | 0.5020 |
| (0.461, 0.237, 0.028) | −1.6382 | −1.6381 | 0.5036 | 0.5037 |
| (0.476, 0.298, −0.071) | −1.6373 | −1.6373 | 0.5023 | 0.5024 |
| (0.398, 0.338, 0.057) | −1.6424 | −1.6422 | 0.5128 | 0.5130 |
| (−0.493, 0.232, 0.489) | −1.6442 | −1.6442 | 0.5016 | 0.5017 |
| (0.461, 0.237, −0.472) | −1.6443 | −1.6443 | 0.5031 | 0.5032 |
| (0.476, 0.298, 0.429) | −1.6457 | −1.6456 | 0.5024 | 0.5024 |
| (0.398, 0.338, −0.443) | −1.6493 | −1.6491 | 0.5125 | 0.5128 |
| (−0.493, 0.232, −0.261) | −1.6395 | −1.6395 | 0.5015 | 0.5016 |
| (0.461, 0.237, −0.222) | −1.6391 | −1.6391 | 0.5031 | 0.5032 |
| (0.476, 0.298, −0.321) | −1.6418 | −1.6418 | 0.5021 | 0.5022 |
| (0.398, 0.338, −0.193) | −1.6429 | −1.6429 | 0.5124 | 0.5127 |
| (−0.493, 0.482, −0.011) | −1.6376 | −1.6376 | 0.5017 | 0.5017 |
| (0.461, 0.487, 0.028) | −1.6383 | −1.6383 | 0.5033 | 0.5033 |
| (0.476, −0.452, −0.071) | −1.6385 | −1.6385 | 0.5023 | 0.5023 |
| (0.398, −0.412, 0.057) | −1.6425 | −1.6423 | 0.5126 | 0.5129 |

Over all the bands, weighted by how near each level is to its edge, the root mean square miss is 0.2 meV. The series doesn't overshoot the calculated edges.

### Valleys and band edges

A valley is a minimum of a band's distance from the gap. Minima with a barrier of under 15 meV between them count as one valley, which is placed at a point of symmetry if it holds one, and its depth is that of its lowest point. These lie within 0.3 eV of their edge. Copies are those that symmetry makes, less any that are joined in that way, and more copies or bands hold more carriers at the same energy.

| Carriers | k | Depth (eV) | Copies | Bands |
| --- | --- | --- | --- | --- |
| holes | (0.5, 0, 0) | 0.000 | 1 | 1 |
| holes | (0, 0, 0) | 0.108 | 1 | 1 |
| holes | (0, 0, 0.5) | 0.150 | 1 | 1 |
| electrons | (0.5, 0, 0.5) | 0.000 | 1 | 1 |

The highest valence band is 0.06 eV wide among the calculated points, and the lowest conduction band 0.11 eV.

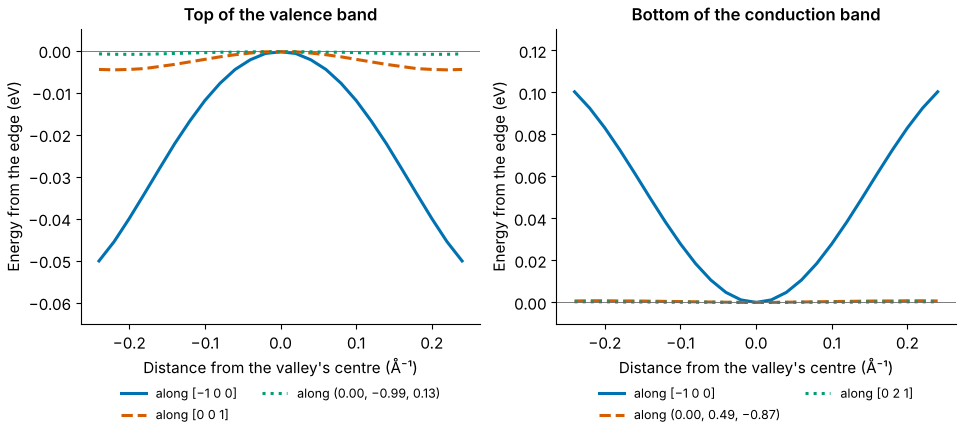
The interpolated bands of Zr5Se4Xe12N24Cl12 (S2) near each edge, in r²SCAN, along the three principal axes of that side's conductivity. Thick lines are the band at the edge, and thin ones any of the next three that come into view. The two panels have their own scales.

The band at the holes' edge, in eV from that edge, through k = (0.5, 0, 0):

| Distance (Å⁻¹) | Along [−1 0 0] | Along [0 0 1] | Along (0.00, −0.99, 0.13) |
| --- | --- | --- | --- |
| −0.24 | −0.0501 | −0.0045 | −0.0008 |
| −0.22 | −0.0455 | −0.0046 | −0.0009 |
| −0.20 | −0.0400 | −0.0045 | −0.0009 |
| −0.18 | −0.0341 | −0.0043 | −0.0009 |
| −0.16 | −0.0281 | −0.0038 | −0.0008 |
| −0.14 | −0.0222 | −0.0033 | −0.0007 |
| −0.12 | −0.0168 | −0.0027 | −0.0006 |
| −0.10 | −0.0119 | −0.0021 | −0.0005 |
| −0.08 | −0.0078 | −0.0015 | −0.0004 |
| −0.06 | −0.0045 | −0.0010 | −0.0004 |
| −0.04 | −0.0022 | −0.0006 | −0.0003 |
| −0.02 | −0.0007 | −0.0003 | −0.0003 |
| 0.00 | −0.0003 | −0.0003 | −0.0003 |
| 0.02 | −0.0007 | −0.0003 | −0.0003 |
| 0.04 | −0.0022 | −0.0006 | −0.0003 |
| 0.06 | −0.0045 | −0.0010 | −0.0004 |
| 0.08 | −0.0078 | −0.0015 | −0.0004 |
| 0.10 | −0.0119 | −0.0021 | −0.0005 |
| 0.12 | −0.0168 | −0.0027 | −0.0006 |
| 0.14 | −0.0222 | −0.0033 | −0.0007 |
| 0.16 | −0.0281 | −0.0038 | −0.0008 |
| 0.18 | −0.0341 | −0.0043 | −0.0009 |
| 0.20 | −0.0400 | −0.0045 | −0.0009 |
| 0.22 | −0.0455 | −0.0046 | −0.0009 |
| 0.24 | −0.0501 | −0.0045 | −0.0008 |

Its rise is its mean move away from the gap at ±0.04 Å⁻¹, and a parabola has m/mₑ = 3.81 eV Å² × k² over that rise. These masses are the fitted series' at this one point, and the next section's average over all the warm carriers.

| Along | Rise (meV) | Mass (mₑ) |
| --- | --- | --- |
| [−1 0 0] | 1.90 | 3.2 |
| [0 0 1] | 0.30 | 20 |
| (0.00, −0.99, 0.13) | 0.00 | flat |

The band at the electrons' edge, in eV from that edge, through k = (0.5, 0, 0.5):

| Distance (Å⁻¹) | Along [−1 0 0] | Along (0.00, 0.49, −0.87) | Along [0 2 1] |
| --- | --- | --- | --- |
| −0.24 | 0.1003 | 0.0006 | 0.0002 |
| −0.22 | 0.0925 | 0.0007 | 0.0002 |
| −0.20 | 0.0831 | 0.0007 | 0.0002 |
| −0.18 | 0.0725 | 0.0006 | 0.0001 |
| −0.16 | 0.0612 | 0.0006 | 0.0001 |
| −0.14 | 0.0496 | 0.0005 | 0.0001 |
| −0.12 | 0.0383 | 0.0004 | 0.0000 |
| −0.10 | 0.0278 | 0.0003 | 0.0000 |
| −0.08 | 0.0184 | 0.0002 | 0.0000 |
| −0.06 | 0.0106 | 0.0001 | 0.0000 |
| −0.04 | 0.0047 | 0.0000 | −0.0001 |
| −0.02 | 0.0011 | −0.0001 | −0.0001 |
| 0.00 | −0.0001 | −0.0001 | −0.0001 |
| 0.02 | 0.0011 | −0.0001 | −0.0001 |
| 0.04 | 0.0047 | 0.0000 | −0.0001 |
| 0.06 | 0.0106 | 0.0001 | 0.0000 |
| 0.08 | 0.0184 | 0.0002 | 0.0000 |
| 0.10 | 0.0278 | 0.0003 | 0.0000 |
| 0.12 | 0.0383 | 0.0004 | 0.0000 |
| 0.14 | 0.0496 | 0.0005 | 0.0001 |
| 0.16 | 0.0612 | 0.0006 | 0.0001 |
| 0.18 | 0.0725 | 0.0006 | 0.0001 |
| 0.20 | 0.0831 | 0.0007 | 0.0002 |
| 0.22 | 0.0925 | 0.0007 | 0.0002 |
| 0.24 | 0.1003 | 0.0006 | 0.0002 |

Its rises and masses are found in the same way.

| Along | Rise (meV) | Mass (mₑ) |
| --- | --- | --- |
| [−1 0 0] | 4.80 | 1.3 |
| (0.00, 0.49, −0.87) | 0.10 | flat |
| [0 2 1] | 0.00 | flat |

### Effective masses

The mass that counts for conduction averages over every valley and band that the carriers occupy. With one time τ between collisions, σ = ne²τ/m, so the calculated σ/τ and n give the tensor 1/m without any knowledge of τ.

For holes at 300 K, BoltzTraP2 returned these densities and conductivities, with σ/τ in 10¹⁶ S/(m s):

| Fermi level into the band (eV) | Holes per cm³ | xx | xy | xz | yy | yz | zz |
| --- | --- | --- | --- | --- | --- | --- | --- |
| −0.270 | 1.35×10¹⁶ | 0.0066 | 0.0000 | 0.0000 | 0.0001 | 0.0000 | 0.0002 |
| −0.250 | 2.92×10¹⁶ | 0.0143 | 0.0000 | 0.0000 | 0.0001 | 0.0000 | 0.0005 |
| −0.230 | 6.33×10¹⁶ | 0.0309 | 0.0000 | 0.0001 | 0.0003 | 0.0001 | 0.0010 |
| −0.210 | 1.37×10¹⁷ | 0.0670 | 0.0001 | 0.0002 | 0.0007 | 0.0002 | 0.0022 |
| −0.190 | 2.97×10¹⁷ | 0.1453 | 0.0002 | 0.0005 | 0.0014 | 0.0004 | 0.0047 |
| −0.170 | 6.44×10¹⁷ | 0.3147 | 0.0004 | 0.0011 | 0.0031 | 0.0009 | 0.0102 |
| −0.150 | 1.39×10¹⁸ | 0.6813 | 0.0010 | 0.0023 | 0.0067 | 0.0020 | 0.0221 |
| −0.130 | 3.02×10¹⁸ | 1.4723 | 0.0021 | 0.0050 | 0.0144 | 0.0043 | 0.0478 |
| −0.110 | 6.51×10¹⁸ | 3.1709 | 0.0045 | 0.0107 | 0.0309 | 0.0092 | 0.1027 |
| −0.090 | 1.40×10¹⁹ | 6.7786 | 0.0095 | 0.0228 | 0.0658 | 0.0195 | 0.2183 |
| −0.070 | 2.97×10¹⁹ | 14.2658 | 0.0195 | 0.0481 | 0.1371 | 0.0404 | 0.4541 |
| −0.050 | 6.17×10¹⁹ | 29.0744 | 0.0378 | 0.0983 | 0.2742 | 0.0796 | 0.9039 |

Between those rows, the 1.0×10¹⁷ holes per cm³ of a net doping of 10¹⁷ have this σ/τ, in the same unit:

```
    0.048897     0.000070     0.000165
    0.000070     0.000479     0.000143
    0.000165     0.000143     0.001591
```

Dividing by ne²/mₑ = 0.2818, also in that unit, gives 1/m in 1/mₑ:

```
    0.17352     0.00025     0.00058
    0.00025     0.00170     0.00051
    0.00058     0.00051     0.00565
```

Its principal masses are 5.8 along [1 0 0], over 30 along [0 0 1] and over 30 along (0.00, 0.99, −0.13). The conductivity mass of grains side by side is their harmonic mean, 16.6 mₑ. The Fermi level lies 0.218 eV from the edge, inside the gap, where one parabolic band of free electrons would hold 5.43×10¹⁵ per cm³. The density-of-states mass is therefore (1.00×10¹⁷/5.43×10¹⁵)^(2/3) = 6.98 mₑ.

With four different tenths of the k-points left out of the fit, though never the two at the edges, the conductivity mass is 16.63, 16.55, 16.57 and 16.57. Its largest change, 0.040 mₑ, is taken as the error from the sampling.

For electrons at 300 K, BoltzTraP2 returned these densities and conductivities, with σ/τ in 10¹⁶ S/(m s):

| Fermi level into the band (eV) | Electrons per cm³ | xx | xy | xz | yy | yz | zz |
| --- | --- | --- | --- | --- | --- | --- | --- |
| −0.260 | 1.38×10¹⁶ | 0.0224 | 0.0000 | 0.0001 | 0.0000 | 0.0000 | 0.0000 |
| −0.240 | 2.99×10¹⁶ | 0.0486 | 0.0000 | 0.0001 | 0.0000 | 0.0000 | 0.0000 |
| −0.220 | 6.49×10¹⁶ | 0.1053 | −0.0001 | 0.0002 | 0.0000 | 0.0000 | 0.0000 |
| −0.200 | 1.41×10¹⁷ | 0.2281 | −0.0001 | 0.0005 | 0.0000 | 0.0000 | 0.0000 |
| −0.180 | 3.05×10¹⁷ | 0.4943 | −0.0003 | 0.0012 | 0.0000 | 0.0000 | 0.0000 |
| −0.160 | 6.60×10¹⁷ | 1.0705 | −0.0006 | 0.0025 | 0.0000 | 0.0000 | 0.0001 |
| −0.140 | 1.43×10¹⁸ | 2.3160 | −0.0013 | 0.0054 | 0.0001 | −0.0001 | 0.0002 |
| −0.120 | 3.09×10¹⁸ | 4.9993 | −0.0028 | 0.0117 | 0.0001 | −0.0001 | 0.0003 |
| −0.100 | 6.64×10¹⁸ | 10.7397 | −0.0061 | 0.0251 | 0.0003 | −0.0003 | 0.0007 |
| −0.080 | 1.42×10¹⁹ | 22.8371 | −0.0129 | 0.0533 | 0.0006 | −0.0006 | 0.0015 |
| −0.060 | 2.97×10¹⁹ | 47.5467 | −0.0268 | 0.1110 | 0.0013 | −0.0013 | 0.0030 |
| −0.040 | 6.03×10¹⁹ | 94.9594 | −0.0536 | 0.2216 | 0.0025 | −0.0025 | 0.0058 |

Between those rows, the 1.0×10¹⁷ electrons per cm³ of a net doping of 10¹⁷ have this σ/τ, in the same unit:

```
    0.162234    -0.000091     0.000379
   -0.000091     0.000005    -0.000005
    0.000379    -0.000005     0.000011
```

Dividing by ne²/mₑ = 0.2818, also in that unit, gives 1/m in 1/mₑ:

```
    0.57572    -0.00032     0.00134
   -0.00032     0.00002    -0.00002
    0.00134    -0.00002     0.00004
```

Its principal masses are 1.7 along [1 0 0], over 30 along (0.00, −0.50, 0.87) and over 30 along [0 2 1]. The conductivity mass of grains side by side is their harmonic mean, 5.21 mₑ. The Fermi level lies 0.209 eV from the edge, inside the gap, where one parabolic band of free electrons would hold 7.79×10¹⁵ per cm³. The density-of-states mass is therefore (1.00×10¹⁷/7.79×10¹⁵)^(2/3) = 5.48 mₑ.

With four different tenths of the k-points left out of the fit, though never the two at the edges, the conductivity mass is 5.219, 5.218, 5.236 and 5.214. Its largest change, 0.026 mₑ, is taken as the error from the sampling. BoltzTraP2's four fits and sums, for both carriers, took 18 s on 4 CPUs (AMD EPYC).

Hotter carriers reach further from the edge, where a band is no longer a parabola and other valleys begin:

| Carriers | T (K) | Lightest | Middle | Heaviest | Conductivity mass | Density-of-states mass |
| --- | --- | --- | --- | --- | --- | --- |
| holes | 300 | 5.76 | over 30 | over 30 | 16.6 | 6.98 |
| holes | 600 | 10.1 | over 30 | over 30 | 29.5 | 4.96 |
| holes | 900 | 14.6 | over 30 | over 30 | over 30 | 4.09 |
| electrons | 300 | 1.74 | over 30 | over 30 | 5.21 | 5.48 |
| electrons | 600 | 2.66 | over 30 | over 30 | 7.99 | 3.64 |
| electrons | 900 | 3.73 | over 30 | over 30 | 11.2 | 2.81 |

### The undoped crystal

A band holds carriers as N = 2(m kT/2πħ²)^(3/2) levels at its edge would, with m the density-of-states mass above. Heat then excites nᵢ = √(N_c N_v) exp(−E_g/2kT) of each kind. The gap is 2.138 + 2.375 = 4.513 eV, with the correction from the dielectric-dependent hybrid of r²SCAN, and is kept at its value for atoms at rest. Hybrids differ in how much exact exchange they mix in, and so in the gap. In the calculation of this polymorph's optics, HSE06 widens it by 2.705 − 2.173 = 0.532 eV. That would multiply nᵢ at 300 K by exp((2.375 − 0.532) eV/2kT), which is about 3.0×10¹⁵, and shows how uncertain nᵢ is.

| T (K) | N_c (per cm³) | N_v (per cm³) | E_g/2kT | nᵢ (per cm³) | Fermi level above the valence top (eV) |
| --- | --- | --- | --- | --- | --- |
| 300 | 3.22×10²⁰ | 4.62×10²⁰ | 87.29 | 4.73×10⁻¹⁸ | 2.261 |
| 600 | 4.92×10²⁰ | 7.84×10²⁰ | 43.65 | 68.8 | 2.269 |
| 900 | 6.13×10²⁰ | 1.08×10²¹ | 29.10 | 1.88×10⁸ | 2.279 |

### Limits

A mass's error bar is its largest change when a tenth of the k-points is left out of the fit. That covers the sampling alone, and not the functional or the model. Spin–orbit coupling is left out of S2, though heavy elements make up much of a band edge in the run that relaxed the cell, so that side's mass is uncertain. No Boltzmann mobility is given for holes. The holes' conductivity mass is over 3 electron masses, so they would go only about an atomic spacing between collisions, and band transport doesn't describe them. No Boltzmann mobility is given for electrons. The electrons' conductivity mass is over 3 electron masses, so they would go only about an atomic spacing between collisions, and band transport doesn't describe them. Whether the crystal can be doped is a question for its defects.
